# Simulated properties of Sn2B2OF8, polymorph F1

The nominal charges in Sn2B2OF8 are Sn +2, B +3, O -2 and F -1. A structure search gave the polymorphs and their orderings their names. “The learned potential” is the interatomic potential of that search. These logs supplement a report on the compound, whose other calculations supply the inputs that aren't derived here.

S3, an ordered state of polymorph F1, as relaxed in r²SCAN+rVV10 with no U, in fractional coordinates:
P1; a 6.659, b 6.956, c 8.736, α 108.8, β 90.9, γ 113.3
Sn 0.772 0.979 0.171
Sn 0.786 0.336 0.619
Sn 0.191 0.998 0.813
Sn 0.235 0.706 0.369
B 0.703 0.341 0.085
B 0.423 0.216 0.265
B 0.251 0.633 0.897
B 0.537 0.758 0.722
O 0.573 0.174 0.156
O 0.385 0.801 0.831
F 0.760 0.560 0.192
F 0.896 0.307 0.054
F 0.542 0.335 0.430
F 0.252 0.013 0.262
F 0.064 0.675 0.936
F 0.177 0.414 0.780
F 0.419 0.644 0.556
F 0.618 0.619 0.762
F 0.326 0.341 0.224
F 0.579 0.903 0.358
F 0.938 0.263 0.396
F 0.583 0.304 0.935
F 0.991 0.667 0.614
F 0.713 0.955 0.730
F 0.329 0.011 0.595
F 0.368 0.649 0.039
Sn has 3 or 4 O/F at 2.13–2.55 Å (uncounted ones from 2.62); B has 4 O/F at 1.38–1.47 Å.
By those neighbours, the Sn polyhedra share corners with one another and form chains; the B polyhedra share corners with one another and form isolated groups. All the bonds between cations and anions together form sheets.

A calculation below may use another cell or other axes, or relax the structure again.

## Thermal expansion and heat capacity of polymorph F1

The phonons here are calculated in the learned interatomic potential that was used for the structure search.

A harmonic crystal doesn't expand. A real one does because its frequencies change with strain, so that straining it can lower the phonons' free energy at the cost of some elastic energy. Two routes are taken. The first expands to first order about the static structure, which gives every direction. The second finds the least of the free energy over several volumes, which also gives the bulk modulus against temperature, but it keeps the static shape of the cell at each volume. Neither includes the change of frequency that the phonons' own amplitudes bring.

Polymorph F1's values are those of ordering S3 (P1, 26 atoms) alone. It stands for 100% of the weight at 300 K, which is its own and that of any other orderings that weren't calculated and are assigned to it. It is periodic, so disorder among the sites isn't included.

### Polymorph F1

The ordering (P1, 26 atoms) was taken from DFT and relaxed again in the learned potential, since phonons need a structure at rest in the forces that are used. Its volume went from 13.343 to 13.689 Å³ per atom, a change of 2.6%, and the furthest that an atom moved within the cell was 0.072 Å. The conventional cell is then a = 6.736, b = 7.003 and c = 8.788 Å, with α = 108.7°, β = 91.1° and γ = 113.2°.

The force constants come from moving each of the 26 atoms of the primitive cell by ±0.02 Å along three axes, in a supercell of 2782 atoms. On a mesh of 10×10×8 wave vectors, which avoids Γ, the frequencies reach 36.34 THz and average 12.10 THz. As interpolated, the lowest is imaginary, at 0.18i THz, and the 0.01% of the modes that are imaginary or under 0.1 THz are left out of every sum.



The mesh's modes are spread as follows, per atom of the crystal. Each mode is divided among the elements by their shares of its kinetic energy.

| Frequency (THz) | All | B | O | F | Sn |
| --- | --- | --- | --- | --- | --- |
| 0.00 to 1.21 | 0.0889 | 0.0035 | 0.0025 | 0.0286 | 0.0544 |
| 1.21 to 2.42 | 0.3095 | 0.0140 | 0.0075 | 0.1427 | 0.1453 |
| 2.42 to 3.63 | 0.3672 | 0.0112 | 0.0077 | 0.2427 | 0.1056 |
| 3.63 to 4.85 | 0.2560 | 0.0070 | 0.0159 | 0.1576 | 0.0754 |
| 4.85 to 6.06 | 0.2141 | 0.0046 | 0.0100 | 0.1729 | 0.0266 |
| 6.06 to 7.27 | 0.0801 | 0.0030 | 0.0053 | 0.0546 | 0.0172 |
| 7.27 to 8.48 | 0.1075 | 0.0005 | 0.0003 | 0.0896 | 0.0171 |
| 8.48 to 9.69 | 0.2846 | 0.0083 | 0.0008 | 0.2683 | 0.0073 |
| 9.69 to 10.90 | 0.0445 | 0.0005 | 0.0002 | 0.0402 | 0.0037 |
| 10.90 to 12.11 | 0.0930 | 0.0012 | 0.0108 | 0.0772 | 0.0039 |
| 12.11 to 13.33 | 0.1138 | 0.0033 | 0.0124 | 0.0951 | 0.0030 |
| 13.33 to 14.54 | 0.1173 | 0.0093 | 0.0049 | 0.1024 | 0.0007 |
| 14.54 to 15.75 | 0.0769 | 0.0064 | 0.0005 | 0.0698 | 0.0002 |
| 16.96 to 18.17 | 0.1538 | 0.0151 | 0.0416 | 0.0970 | 0.0002 |
| 18.17 to 19.38 | 0.0769 | 0.0053 | 0.0191 | 0.0524 | 0.0002 |
| 21.81 to 23.02 | 0.0769 | 0.0017 | 0.0324 | 0.0427 | 0.0001 |
| 24.23 to 25.44 | 0.0769 | 0.0187 | 0.0136 | 0.0445 | 0.0000 |
| 27.86 to 29.07 | 0.0253 | 0.0184 | 0.0028 | 0.0041 | 0.0000 |
| 29.07 to 30.29 | 0.0516 | 0.0399 | 0.0032 | 0.0085 | 0.0001 |
| 30.29 to 31.50 | 0.1073 | 0.0727 | 0.0219 | 0.0127 | 0.0001 |
| 31.50 to 32.71 | 0.1260 | 0.0972 | 0.0096 | 0.0191 | 0.0001 |
| 32.71 to 33.92 | 0.0580 | 0.0457 | 0.0033 | 0.0089 | 0.0001 |
| 33.92 to 35.13 | 0.0660 | 0.0523 | 0.0031 | 0.0104 | 0.0001 |
| 35.13 to 36.34 | 0.0274 | 0.0216 | 0.0016 | 0.0042 | 0.0000 |

#### Heat capacity and entropy

With x = hν/kT, a mode adds k·x²eˣ/(eˣ − 1)² to the heat capacity, k[x/(eˣ − 1) − ln(1 − e⁻ˣ)] to the entropy, and hν/2 + kT ln(1 − e⁻ˣ) to the free energy. These are averaged over the mesh, and given per atom. The mean square frequency is 253.62 THz², which corresponds to a Debye temperature of (h/k)·√(5⟨ν²⟩/3) = 987 K.

| T (K) | Free energy (meV) | Energy (meV) | Entropy (k) | Cv (k) | Cv (J/(g K)) |
| --- | --- | --- | --- | --- | --- |
| 0 | 75.07 | 75.07 | 0.0000 | 0.0000 | 0.0000 |
| 30 | 74.94 | 75.36 | 0.1615 | 0.3223 | 0.0816 |
| 40 | 74.76 | 75.71 | 0.2768 | 0.4851 | 0.1228 |
| 50 | 74.46 | 76.19 | 0.4013 | 0.6338 | 0.1604 |
| 75 | 73.26 | 77.90 | 0.7190 | 0.9400 | 0.2379 |
| 100 | 71.38 | 80.20 | 1.0236 | 1.1802 | 0.2987 |
| 125 | 68.86 | 82.96 | 1.3088 | 1.3774 | 0.3487 |
| 150 | 65.75 | 86.11 | 1.5750 | 1.5432 | 0.3906 |
| 200 | 57.90 | 93.35 | 2.0569 | 1.8074 | 0.4575 |
| 250 | 48.11 | 101.60 | 2.4830 | 2.0109 | 0.5090 |
| 300 | 36.57 | 110.62 | 2.8645 | 2.1732 | 0.5501 |
| 350 | 23.47 | 120.28 | 3.2097 | 2.3043 | 0.5833 |
| 400 | 8.96 | 130.45 | 3.5246 | 2.4108 | 0.6102 |
| 450 | −6.86 | 141.03 | 3.8137 | 2.4974 | 0.6321 |
| 500 | −23.88 | 151.94 | 4.0806 | 2.5681 | 0.6500 |
| 600 | −61.15 | 174.56 | 4.5588 | 2.6741 | 0.6769 |
| 700 | −102.27 | 197.94 | 4.9769 | 2.7473 | 0.6954 |
| 800 | −146.79 | 221.85 | 5.3473 | 2.7992 | 0.7085 |
| 900 | −194.32 | 246.14 | 5.6793 | 2.8371 | 0.7181 |
| 1000 | −244.58 | 270.72 | 5.9798 | 2.8655 | 0.7253 |

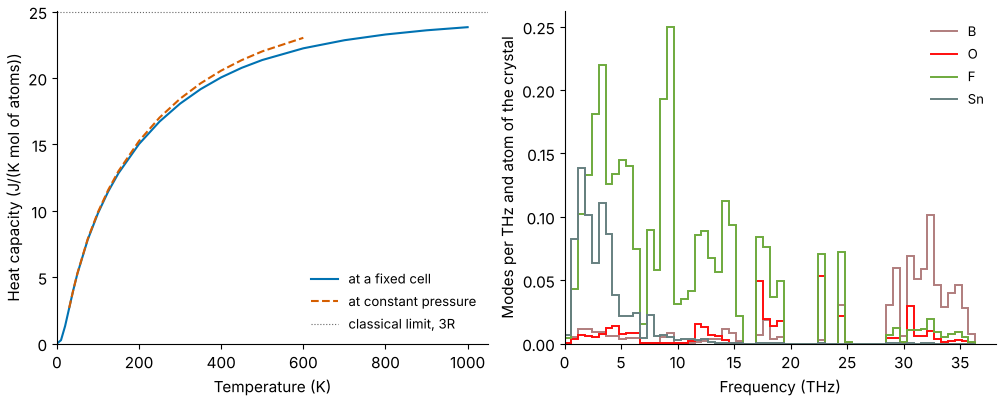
The lattice's heat capacity in F1 (left), and the density of the phonons from which it comes, divided among the elements by their shares of each mode's kinetic energy (right). The curve at constant pressure ends before the strain from warming passes 1.7% in the mean or 3% in one direction.

#### Stiffness

The cell was strained by ±0.6% in each of the six Voigt directions, with shears as engineering strains, and its atoms were relaxed each time. x, y and z are the Cartesian axes in which the conventional cell's unit vectors are a = (1.000, 0.000, 0.000), b = (−0.394, 0.919, 0.000), c = (−0.019, −0.357, 0.934). Stresses are in GPa, and positive in tension.

| Strain | xx | yy | zz | yz | xz | xy | Energy (meV/atom) | Largest shift (Å) |
| --- | --- | --- | --- | --- | --- | --- | --- | --- |
| +xx | 0.150 | 0.066 | 0.058 | 0.012 | 0.010 | −0.010 | 0.039 | 0.014 |
| −xx | −0.167 | −0.068 | −0.062 | −0.012 | −0.011 | 0.010 | 0.046 | 0.013 |
| +yy | 0.063 | 0.170 | 0.071 | −0.027 | 0.009 | 0.004 | 0.044 | 0.020 |
| −yy | −0.071 | −0.188 | −0.077 | 0.032 | −0.011 | −0.001 | 0.051 | 0.019 |
| +zz | 0.058 | 0.071 | 0.223 | 0.015 | 0.016 | 0.005 | 0.062 | 0.016 |
| −zz | −0.063 | −0.077 | −0.241 | −0.014 | −0.016 | −0.006 | 0.065 | 0.016 |
| +yz | 0.011 | −0.030 | 0.013 | 0.078 | 0.019 | 0.001 | 0.024 | 0.014 |
| −yz | −0.013 | 0.028 | −0.016 | −0.077 | −0.019 | −0.002 | 0.024 | 0.014 |
| +xz | 0.009 | 0.009 | 0.015 | 0.019 | 0.068 | 0.005 | 0.021 | 0.010 |
| −xz | −0.012 | −0.011 | −0.016 | −0.019 | −0.067 | −0.005 | 0.021 | 0.010 |
| +xy | −0.011 | 0.001 | 0.004 | 0.001 | 0.005 | 0.073 | 0.023 | 0.011 |
| −xy | 0.009 | −0.005 | −0.005 | −0.001 | −0.005 | −0.073 | 0.023 | 0.011 |

Each column of the stiffness is the difference between two such stresses over 0.012. So C₁₁ = (0.150 − (−0.167))/0.012 = 26.4 GPa. Making the matrix symmetric and giving it the relaxed structure's symmetry changes no entry by more than 0.1 GPa.

| C (GPa) | xx | yy | zz | yz | xz | xy |
| --- | --- | --- | --- | --- | --- | --- |
| xx | 26.4 | 11.1 | 10.0 | 2.0 | 1.8 | −1.6 |
| yy | 11.1 | 29.8 | 12.3 | −4.9 | 1.7 | 0.4 |
| zz | 10.0 | 12.3 | 38.6 | 2.4 | 2.6 | 0.8 |
| yz | 2.0 | −4.9 | 2.4 | 12.9 | 3.1 | 0.2 |
| xz | 1.8 | 1.7 | 2.6 | 3.1 | 11.2 | 0.8 |
| xy | −1.6 | 0.4 | 0.8 | 0.2 | 0.8 | 12.2 |

Its least eigenvalue is 7.3 GPa, so it resists every strain. Its inverse is the compliance S, and one over the sum of S's upper left nine entries is the static bulk modulus under even pressure, 17.1 GPa.

#### Grüneisen parameters

The force constants were calculated again in each of the twelve strained cells. A mode with eigenvector e and angular frequency ω then has γᵢ = −⟨e|∂D/∂εᵢ|e⟩/(2ω²) = −∂ln ω/∂εᵢ, where D is the dynamical matrix, and its volume parameter is the mean of γ along x, y and z. The optical modes at Γ are these. Modes within 0.005 THz share their mean. No separate long-range electric term is added to the phonons, so the splitting of longitudinal from transverse optical modes is missing at Γ and rough near it.

| Mode | THz | Mostly | γ xx | γ yy | γ zz | γ volume |
| --- | --- | --- | --- | --- | --- | --- |
| 4 | 1.29 | Sn 65% | 1.23 | 1.04 | 1.44 | 1.24 |
| 5 | 1.54 | F 48% | 2.26 | 2.25 | 0.80 | 1.77 |
| 6 | 1.57 | F 50% | 0.48 | 1.53 | 2.24 | 1.41 |
| 7 | 1.88 | Sn 51% | 2.56 | 1.09 | 3.24 | 2.30 |
| 8 | 1.97 | Sn 47% | 1.42 | 2.82 | 1.65 | 1.96 |
| 9 | 2.18 | Sn 59% | 0.93 | 0.68 | 3.01 | 1.54 |
| 10 | 2.33 | F 61% | 1.79 | 0.81 | 1.38 | 1.32 |
| 11 | 2.42 | F 60% | 1.08 | 2.29 | 1.54 | 1.64 |
| 12 | 2.50 | F 71% | 2.02 | 0.61 | 2.21 | 1.61 |
| 13 | 2.61 | F 65% | 0.82 | 0.14 | 2.72 | 1.22 |
| 14 | 2.87 | F 76% | 1.43 | 0.84 | 0.77 | 1.01 |
| 15 | 3.01 | F 78% | 0.36 | 0.32 | 1.62 | 0.76 |
| 16 | 3.13 | F 83% | 1.07 | 1.26 | 2.40 | 1.58 |
| 17 | 3.18 | F 71% | 1.02 | 1.11 | 2.64 | 1.59 |
| 18 | 3.35 | F 61% | 0.42 | 0.40 | 0.98 | 0.60 |
| 19 | 3.50 | F 50% | −0.02 | 0.94 | 0.56 | 0.49 |
| 20 | 3.55 | F 56% | 0.71 | 0.40 | 0.85 | 0.65 |
| 21 | 3.70 | F 58% | 0.42 | 0.68 | 1.73 | 0.95 |
| 22 | 3.93 | F 49% | 0.25 | 0.87 | 0.34 | 0.49 |
| 23 | 4.03 | F 61% | 0.10 | 0.74 | 1.01 | 0.62 |
| 24 | 4.12 | F 49% | 0.68 | 0.75 | 0.76 | 0.73 |
| 25 | 4.27 | F 50% | 0.23 | 0.42 | 0.19 | 0.28 |
| 26 | 4.66 | F 83% | 0.21 | 0.39 | −0.14 | 0.15 |
| 27 | 4.79 | F 61% | 0.39 | 1.06 | 0.52 | 0.66 |
| 28 | 5.04 | F 88% | 0.13 | 0.35 | 0.83 | 0.44 |
| 29 | 5.23 | F 89% | 0.06 | 0.34 | 0.43 | 0.28 |
| 30 | 5.48 | F 72% | 0.26 | −0.03 | 0.56 | 0.26 |
| 31 | 5.59 | F 76% | −0.02 | −0.25 | −0.13 | −0.13 |
| 32 | 5.81 | F 72% | 0.21 | −0.10 | 0.38 | 0.16 |
| 33 | 5.98 | F 75% | 0.52 | 0.49 | 0.68 | 0.56 |
| 34 | 6.21 | F 82% | 1.45 | −0.45 | 0.23 | 0.41 |
| 35 | 7.22 | F 82% | −0.51 | −0.88 | 0.80 | −0.20 |
| 36 | 7.59 | F 77% | −0.09 | −0.58 | 0.39 | −0.10 |
| 37 | 8.07 | F 90% | −0.18 | −0.67 | 0.34 | −0.17 |
| 38 | 8.72 | F 96% | 0.14 | 0.31 | 0.09 | 0.18 |
| 39 | 8.82 | F 91% | 0.04 | −0.04 | 0.35 | 0.12 |
| 40 | 8.92 | F 94% | 0.14 | −0.08 | 0.26 | 0.11 |
| 41 | 8.97 | F 93% | 0.08 | 0.09 | 0.49 | 0.22 |
| 42 | 9.18 | F 95% | 0.11 | −0.35 | 0.51 | 0.09 |
| 43 | 9.33 | F 95% | 0.26 | 0.40 | 0.39 | 0.35 |
| 44 | 9.52 | F 95% | 0.14 | 0.30 | 0.30 | 0.25 |
| 45 | 9.60 | F 96% | 0.33 | 0.35 | 0.30 | 0.33 |
| 46 | 10.49 | F 92% | −0.31 | −0.88 | 0.88 | −0.10 |
| 47 | 11.37 | F 86% | −0.07 | 0.07 | −0.06 | −0.02 |
| 48 | 11.88 | F 80% | −0.06 | 0.04 | 0.28 | 0.08 |
| 49 | 12.45 | F 80% | 0.12 | 0.16 | 0.24 | 0.18 |
| 50 | 12.74 | F 86% | −0.10 | 0.04 | 0.20 | 0.05 |
| 51 | 13.29 | F 84% | 0.05 | 0.02 | 0.06 | 0.04 |
| 52 | 13.61 | F 85% | 0.04 | −0.01 | 0.20 | 0.08 |
| 53 | 13.94 | F 88% | 0.08 | 0.03 | 0.03 | 0.05 |
| 54 | 14.04 | F 89% | 0.10 | −0.01 | 0.07 | 0.05 |
| 55 | 14.95 | F 91% | 0.08 | 0.10 | 0.15 | 0.11 |
| 56 | 15.05 | F 90% | 0.07 | 0.09 | 0.19 | 0.12 |
| 57 | 17.07 | F 62% | 0.04 | 0.19 | 0.19 | 0.14 |
| 58 | 17.15 | F 58% | 0.07 | 0.19 | 0.23 | 0.16 |
| 59 | 17.55 | F 66% | 0.00 | −0.05 | 0.02 | −0.01 |
| 60 | 17.74 | F 67% | 0.00 | 0.00 | 0.02 | 0.01 |
| 61 | 18.77 | F 68% | 0.05 | −0.06 | 0.07 | 0.02 |
| 62 | 18.86 | F 69% | 0.06 | −0.03 | 0.06 | 0.03 |
| 63 | 22.58 | F 55% | 0.06 | 0.11 | 0.16 | 0.11 |
| 64 | 22.68 | F 55% | 0.10 | 0.07 | 0.15 | 0.10 |
| 65 | 24.32 | F 58% | 0.10 | 0.07 | 0.21 | 0.13 |
| 66 | 24.57 | F 59% | 0.08 | 0.08 | 0.12 | 0.09 |
| 67 | 29.09 | B 71% | 0.20 | 0.13 | 0.38 | 0.24 |
| 68 | 29.37 | B 80% | 0.19 | 0.15 | 0.44 | 0.26 |
| 69 | 30.46 | B 62% | 0.10 | 0.37 | 0.28 | 0.25 |
| 70 | 30.70 | B 64% | 0.02 | 0.07 | 0.07 | 0.05 |
| 71 | 31.37 | B 75% | 0.10 | 0.17 | 0.06 | 0.11 |
| 72 | 31.77 | B 75% | 0.10 | 0.10 | 0.01 | 0.07 |
| 73 | 32.17 | B 76% | 0.09 | 0.15 | 0.09 | 0.11 |
| 74 | 32.61 | B 80% | −0.06 | −0.17 | −0.09 | −0.11 |
| 75 | 32.87 | B 80% | 0.03 | −0.05 | −0.03 | −0.02 |
| 76 | 33.23 | B 82% | 0.04 | 0.01 | −0.14 | −0.03 |
| 77 | 34.16 | B 80% | −0.14 | −0.18 | −0.06 | −0.13 |
| 78 | 34.39 | B 80% | −0.15 | −0.22 | −0.03 | −0.13 |

Over the whole mesh, with the branches numbered by frequency at each wave vector:

| Branch | Range (THz) | Mean γ | Its standard deviation | Heat capacity at 300 K (k) | Mostly |
| --- | --- | --- | --- | --- | --- |
| 1 | 0.18i to 1.16 | 3.25 | 1.72 | 0.988 | Sn 61% |
| 2 | 0.10 to 1.27 | 2.70 | 0.76 | 0.998 | Sn 63% |
| 3 | 0.30 to 1.48 | 2.82 | 0.80 | 0.997 | Sn 58% |
| 4 | 1.16 to 1.59 | 2.13 | 0.40 | 0.996 | Sn 54% |
| 5 | 1.38 to 1.67 | 2.19 | 0.42 | 0.995 | Sn 50% |
| 6 | 1.53 to 1.81 | 2.08 | 0.38 | 0.994 | Sn 53% |
| 7 | 1.70 to 1.95 | 2.05 | 0.26 | 0.993 | Sn 53% |
| 8 | 1.92 to 2.14 | 1.76 | 0.23 | 0.991 | F 49% |
| 9 | 2.08 to 2.33 | 1.65 | 0.23 | 0.990 | F 50% |
| 10 | 2.24 to 2.43 | 1.33 | 0.24 | 0.988 | F 63% |
| 11 | 2.30 to 2.58 | 1.44 | 0.27 | 0.987 | F 63% |
| 12 | 2.44 to 2.65 | 1.38 | 0.23 | 0.986 | F 68% |
| 13 | 2.52 to 2.84 | 1.23 | 0.18 | 0.985 | F 69% |
| 14 | 2.73 to 3.01 | 1.19 | 0.15 | 0.983 | F 75% |
| 15 | 2.94 to 3.12 | 1.28 | 0.25 | 0.981 | F 75% |
| 16 | 3.03 to 3.21 | 1.24 | 0.28 | 0.979 | F 76% |
| 17 | 3.18 to 3.38 | 1.16 | 0.27 | 0.978 | F 68% |
| 18 | 3.25 to 3.46 | 0.61 | 0.20 | 0.976 | F 57% |
| 19 | 3.36 to 3.61 | 0.59 | 0.18 | 0.975 | F 54% |
| 20 | 3.44 to 3.68 | 0.75 | 0.21 | 0.973 | F 55% |
| 21 | 3.69 to 3.91 | 0.72 | 0.13 | 0.970 | F 54% |
| 22 | 3.85 to 4.03 | 0.68 | 0.11 | 0.967 | F 57% |
| 23 | 4.03 to 4.19 | 0.65 | 0.10 | 0.965 | F 57% |
| 24 | 4.13 to 4.32 | 0.63 | 0.09 | 0.963 | Sn 47% |
| 25 | 4.27 to 4.61 | 0.52 | 0.11 | 0.958 | F 69% |
| 26 | 4.56 to 4.75 | 0.46 | 0.14 | 0.955 | F 80% |
| 27 | 4.70 to 4.99 | 0.55 | 0.13 | 0.952 | F 74% |
| 28 | 4.97 to 5.18 | 0.43 | 0.09 | 0.946 | F 83% |
| 29 | 5.13 to 5.37 | 0.36 | 0.11 | 0.943 | F 83% |
| 30 | 5.33 to 5.57 | 0.21 | 0.10 | 0.939 | F 79% |
| 31 | 5.53 to 5.79 | 0.32 | 0.16 | 0.934 | F 82% |
| 32 | 5.73 to 6.01 | 0.34 | 0.15 | 0.930 | F 80% |
| 33 | 5.97 to 6.32 | 0.16 | 0.11 | 0.923 | F 67% |
| 34 | 6.21 to 6.89 | 0.19 | 0.09 | 0.916 | F 66% |
| 35 | 7.22 to 7.38 | −0.05 | 0.12 | 0.894 | F 82% |
| 36 | 7.59 to 7.92 | −0.01 | 0.04 | 0.881 | F 78% |
| 37 | 7.96 to 8.43 | −0.17 | 0.07 | 0.868 | F 90% |
| 38 | 8.44 to 8.79 | 0.05 | 0.10 | 0.855 | F 92% |
| 39 | 8.74 to 8.92 | 0.18 | 0.04 | 0.849 | F 94% |
| 40 | 8.88 to 9.07 | 0.24 | 0.05 | 0.845 | F 95% |
| 41 | 8.98 to 9.22 | 0.21 | 0.05 | 0.841 | F 94% |
| 42 | 9.18 to 9.35 | 0.27 | 0.09 | 0.835 | F 94% |
| 43 | 9.30 to 9.58 | 0.28 | 0.05 | 0.829 | F 94% |
| 44 | 9.49 to 9.68 | 0.31 | 0.08 | 0.825 | F 95% |
| 45 | 9.60 to 10.45 | 0.15 | 0.12 | 0.816 | F 93% |
| 46 | 10.53 to 11.35 | 0.03 | 0.14 | 0.781 | F 89% |
| 47 | 11.36 to 11.77 | −0.01 | 0.07 | 0.759 | F 86% |
| 48 | 11.81 to 12.21 | 0.07 | 0.04 | 0.744 | F 78% |
| 49 | 12.11 to 12.51 | 0.11 | 0.04 | 0.732 | F 79% |
| 50 | 12.55 to 12.96 | −0.09 | 0.09 | 0.717 | F 88% |
| 51 | 13.18 to 13.41 | 0.05 | 0.02 | 0.696 | F 84% |
| 52 | 13.41 to 13.65 | 0.05 | 0.01 | 0.687 | F 85% |
| 53 | 13.94 to 14.00 | 0.06 | 0.01 | 0.670 | F 88% |
| 54 | 14.04 to 14.18 | 0.06 | 0.01 | 0.665 | F 89% |
| 55 | 14.91 to 14.99 | 0.11 | 0.01 | 0.634 | F 91% |
| 56 | 15.04 to 15.28 | 0.12 | 0.01 | 0.627 | F 90% |
| 57 | 16.97 to 17.07 | 0.14 | 0.01 | 0.558 | F 61% |
| 58 | 17.15 to 17.26 | 0.16 | 0.00 | 0.552 | F 58% |
| 59 | 17.53 to 17.67 | −0.01 | 0.00 | 0.537 | F 66% |
| 60 | 17.66 to 17.77 | 0.00 | 0.00 | 0.533 | F 67% |
| 61 | 18.74 to 18.79 | 0.03 | 0.01 | 0.496 | F 68% |
| 62 | 18.85 to 18.91 | 0.03 | 0.00 | 0.492 | F 68% |
| 63 | 22.57 to 22.67 | 0.10 | 0.01 | 0.371 | F 56% |
| 64 | 22.67 to 22.78 | 0.10 | 0.01 | 0.368 | F 56% |
| 65 | 24.30 to 24.64 | 0.11 | 0.01 | 0.320 | F 58% |
| 66 | 24.46 to 24.98 | 0.11 | 0.01 | 0.314 | F 58% |
| 67 | 28.79 to 29.40 | 0.24 | 0.01 | 0.212 | B 73% |
| 68 | 29.32 to 30.01 | 0.25 | 0.01 | 0.201 | B 78% |
| 69 | 30.40 to 30.59 | 0.25 | 0.01 | 0.184 | B 59% |
| 70 | 30.70 to 30.99 | 0.03 | 0.03 | 0.178 | B 70% |
| 71 | 31.29 to 31.58 | 0.09 | 0.02 | 0.168 | B 76% |
| 72 | 31.58 to 31.83 | 0.10 | 0.02 | 0.163 | B 77% |
| 73 | 32.19 to 32.57 | 0.02 | 0.06 | 0.153 | B 76% |
| 74 | 32.47 to 32.82 | −0.03 | 0.04 | 0.150 | B 79% |
| 75 | 32.61 to 33.34 | −0.03 | 0.06 | 0.144 | B 78% |
| 76 | 33.25 to 34.18 | −0.01 | 0.04 | 0.132 | B 80% |
| 77 | 34.21 to 35.25 | −0.10 | 0.01 | 0.121 | B 79% |
| 78 | 34.43 to 36.34 | −0.07 | 0.02 | 0.113 | B 79% |

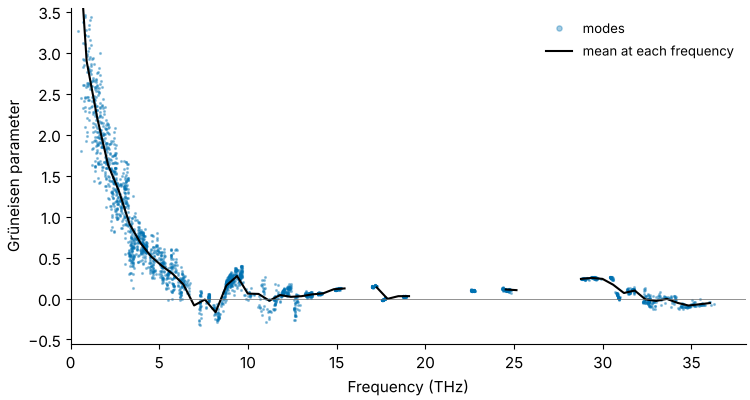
The volume Grüneisen parameters of 2,500 modes of F1 picked at random from the mesh, of which 14 lie outside the plot. A positive one softens as the crystal swells. Modes with a negative one hold 8.8% of the heat capacity at 300 K.

#### Expansion to first order

Warming at a fixed cell builds up a thermal pressure, positive in compression, whose slope with temperature is Σ c·γᵢ/V over the modes, where c is a mode's heat capacity. Letting the cell yield turns that into α = S·Σ c·γ/V. At 300 K, Cv = 2.1732 k per atom and V = 13.689 Å³ per atom, so Cv/V = 2.1918 MPa/K.

| Direction | γ, weighted by heat capacity | Thermal pressure's slope (MPa/K) | α (10⁻⁶/K) |
| --- | --- | --- | --- |
| xx | 0.604 | 1.324 | 24.06 |
| yy | 0.638 | 1.399 | 27.90 |
| zz | 0.909 | 1.992 | 36.61 |
| yz | 0.101 | 0.222 | 22.86 |
| xz | −0.005 | −0.011 | −23.39 |
| xy | −0.026 | −0.056 | −3.66 |

The first three add up to a volume coefficient of 88.6×10⁻⁶/K, and the shears are engineering strains. The tensor's principal values are 15.0, 24.4, 49.2×10⁻⁶/K. Zero-point motion alone swells the static cell by 0.76% in volume. The heat capacity at constant pressure adds T·V·α·C·α, which is 0.0444 k per atom at 300 K.

| T (K) | γ = αBV/Cv | α along a (10⁻⁶/K) | along b | along c | α volume | Volume over the static one (%) | Cp (J/(K mol of atoms)) |
| --- | --- | --- | --- | --- | --- | --- | --- |
| 30 | 1.964 | 12.26 | 14.99 | 7.27 | 37.22 | 0.808 | 2.686 |
| 40 | 1.708 | 14.94 | 19.25 | 10.37 | 48.74 | 0.852 | 4.047 |
| 50 | 1.534 | 16.75 | 22.27 | 12.87 | 57.19 | 0.905 | 5.294 |
| 75 | 1.264 | 19.48 | 26.41 | 17.23 | 69.89 | 1.065 | 7.871 |
| 100 | 1.101 | 21.00 | 27.98 | 20.12 | 76.44 | 1.249 | 9.902 |
| 125 | 0.991 | 21.94 | 28.53 | 22.22 | 80.25 | 1.445 | 11.577 |
| 150 | 0.911 | 22.56 | 28.69 | 23.79 | 82.70 | 1.649 | 12.989 |
| 200 | 0.806 | 23.32 | 28.70 | 25.95 | 85.66 | 2.071 | 15.256 |
| 250 | 0.739 | 23.76 | 28.65 | 27.32 | 87.41 | 2.504 | 17.018 |
| 300 | 0.693 | 24.06 | 28.62 | 28.27 | 88.57 | 2.944 | 18.438 |
| 350 | 0.660 | 24.28 | 28.61 | 28.95 | 89.40 | 3.389 | 19.599 |
| 400 | 0.635 | 24.44 | 28.61 | 29.46 | 90.01 | 3.838 | 20.555 |
| 450 | 0.616 | 24.57 | 28.61 | 29.85 | 90.47 | 4.289 | 21.345 |
| 500 | 0.601 | 24.67 | 28.62 | 30.15 | 90.83 | 4.742 | 22.004 |
| 600 | 0.581 | 24.81 | 28.62 | 30.58 | 91.34 | 5.653 | 23.024 |

Under 30 K the mesh is too coarse for the few modes that count. By 700 K the strain from warming has passed 1.7% in the mean or 3% in one direction, and a theory of first order gives no value.

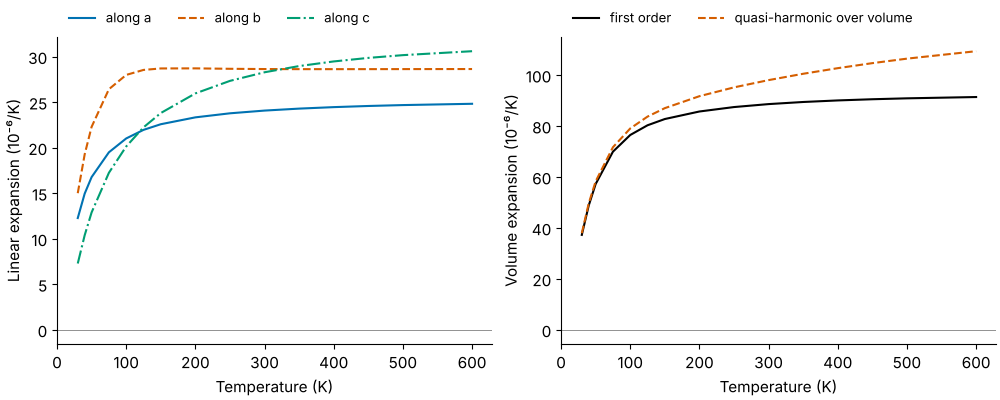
The coefficients of thermal expansion of F1, along the conventional cell's axes to first order (left) and of its volume (right). The first-order curves end before the strain from warming passes 1.7% in the mean or 3% in one direction. The quasi-harmonic curve ends where its least free energy leaves the volumes in the fit, or at 1,000 K.

#### The quasi-harmonic approximation over volume

At each of these volumes the cell's shape and the atoms were relaxed in the static potential, and the phonons were calculated again. Energies are in meV per atom, the static one being measured from the static minimum.

| Change (%) | Volume (Å³/atom) | Static energy | Static pressure (GPa) | Lowest mode (THz) | Mean (THz) | Phonons' free energy at 0 K | 300 K | 600 K | 900 K | In the fit |
| --- | --- | --- | --- | --- | --- | --- | --- | --- | --- | --- |
| −3.5 | 13.210 | 1.02 | 0.722 | 0.10i | 12.172 | 75.51 | 38.10 | −58.24 | −190.01 | yes |
| −2.0 | 13.416 | 0.32 | 0.382 | 0.11i | 12.140 | 75.31 | 37.46 | −59.46 | −191.81 | yes |
| −1.0 | 13.553 | 0.08 | 0.181 | 0.15i | 12.121 | 75.19 | 37.01 | −60.30 | −193.06 | yes |
| 0.0 | 13.689 | 0.00 | 0.000 | 0.19i | 12.102 | 75.07 | 36.57 | −61.15 | −194.32 | yes |
| 1.0 | 13.826 | 0.07 | −0.163 | 0.18i | 12.084 | 74.96 | 36.14 | −61.98 | −195.55 | yes |
| 2.0 | 13.963 | 0.27 | −0.307 | 0.22i | 12.067 | 74.86 | 35.73 | −62.75 | −196.70 | yes |
| 3.5 | 14.169 | 0.79 | −0.494 | 0.24i | 12.044 | 74.72 | 35.10 | −63.98 | −198.53 | yes |
| 5.0 | 14.374 | 1.52 | −0.644 | 0.25i | 12.025 | 74.60 | 34.55 | −65.06 | −200.13 | yes |
| 7.0 | 14.648 | 2.77 | −0.810 | 0.27i | 12.004 | 74.47 | 33.94 | −66.20 | −201.81 | yes |
| 9.5 | 14.990 | 4.68 | −0.966 | 0.35i | 11.983 | 74.34 | 33.22 | −67.61 | −203.91 | no |

Modes that are imaginary or under 0.1 THz are left out of the sums, and take their entropy with them. So the fit uses the longest run of volumes round the static one in which a real lowest mode keeps a third of its frequency, the share that is left out changes by under 0.05%, the cell relaxed, and the results lie on smooth curves.

The static energy is fitted by a third-order Birch–Murnaghan curve, which gives the calculated pressures within 0.01 GPa, and the phonons' free energy by a parabola, which misses it at 300 K by at most 0.045 meV per atom. Their sum F is least at the equilibrium volume. There B = V·∂²F/∂V², α = (∂s/∂V)/B with s the entropy, and Cp = Cv + T·V·B·α².

| T (K) | Volume (Å³/atom) | B (GPa) | α volume (10⁻⁶/K) | The same to first order | Cp (J/(K mol of atoms)) |
| --- | --- | --- | --- | --- | --- |
| 0 | 13.7935 | 16.7 | 0.0 | 0.0 | 0.000 |
| 50 | 13.8136 | 16.5 | 58.2 | 57.2 | 5.340 |
| 75 | 13.8363 | 16.2 | 71.6 | 69.9 | 7.908 |
| 100 | 13.8625 | 16.0 | 79.0 | 76.4 | 9.930 |
| 125 | 13.8905 | 15.7 | 83.7 | 80.3 | 11.597 |
| 150 | 13.9204 | 15.5 | 87.0 | 82.7 | 13.004 |
| 200 | 13.9829 | 15.0 | 91.7 | 85.7 | 15.262 |
| 250 | 14.0483 | 14.4 | 95.1 | 87.4 | 17.018 |
| 300 | 14.1162 | 13.9 | 98.0 | 88.6 | 18.430 |
| 350 | 14.1866 | 13.5 | 100.5 | 89.4 | 19.584 |
| 400 | 14.2589 | 13.0 | 102.7 | 90.0 | 20.531 |
| 450 | 14.3329 | 12.5 | 104.6 | 90.5 | 21.312 |
| 500 | 14.4087 | 12.1 | 106.4 | 90.8 | 21.959 |
| 600 | 14.5650 | 11.3 | 109.3 | 91.3 | 22.949 |

By 700 K the least free energy has left the volumes in the fit, and no value is given.

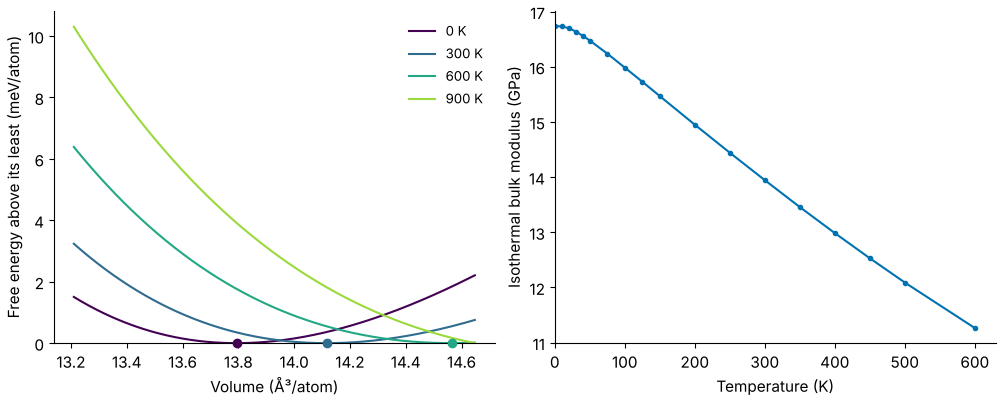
The fitted quasi-harmonic free energy of F1 against volume, each curve measured from its own lowest value, with a dot on each minimum that lies inside the range (left). The bulk modulus is the curvature at the minimum (right).

#### Error bars

The first-order calculation was repeated with a supercell of 1352 atoms, a mesh of 6×8×6 and strains of ±1.0%. Its lowest mode is 0.16i THz. At 300 K the two runs give the following.

| Run | α along a (10⁻⁶/K) | along b | along c | α volume | γ = αBV/Cv | Static B (GPa) | Cp (J/(K mol of atoms)) | Entropy (J/(K mol of atoms)) |
| --- | --- | --- | --- | --- | --- | --- | --- | --- |
| Main | 24.06 | 28.62 | 28.27 | 88.57 | 0.69 | 17.15 | 18.44 | 23.82 |
| Repeated | 26.82 | 27.62 | 28.26 | 89.26 | 0.70 | 17.22 | 18.43 | 23.80 |

The fit over volume was repeated without an outer volume.

| Fit | B (GPa) | α volume (10⁻⁶/K) |
| --- | --- | --- |
| All volumes | 13.94 | 97.98 |
| Without the smallest | 14.46 | 94.58 |
| Without the largest | 12.92 | 112.12 |

| Value | Source | Arithmetic | Change |
| --- | --- | --- | --- |
| Volume expansion, first order (10⁻⁶/K) | supercell, mesh and strain | 89.26 − 88.57 | 0.69 |
| Volume expansion, first order (10⁻⁶/K) | the two theories | 97.98 − 88.57 | 9.41 |
| Volume expansion, quasi-harmonic over volume (10⁻⁶/K) | the two theories | 88.57 − 97.98 | −9.41 |
| Volume expansion, quasi-harmonic over volume (10⁻⁶/K) | the fit's range | 112.12 − 97.98 | 14.14 |
| Grüneisen parameter, αBV/Cv | supercell, mesh and strain | 0.70 − 0.69 | 0.01 |
| Grüneisen parameter, αBV/Cv | the two theories | 9.41 × 0.0078, which is BV/Cv in 10⁶ K | 0.07 |
| Cp (J/(K mol of atoms)) | supercell, mesh and strain | 18.43 − 18.44 | −0.01 |
| Cp (J/(K mol of atoms)) | the expansion's bar | 2 × 9.44/88.57 × 0.37, which is Cp − Cv | 0.08 |
| Vibrational entropy (J/(K mol of atoms)) | supercell, mesh and strain | 23.80 − 23.82 | −0.02 |
| Static bulk modulus (GPa) | supercell, mesh and strain | 17.22 − 17.15 | 0.07 |
| Bulk modulus, quasi-harmonic over volume (GPa) | the fit's range | 12.92 − 13.94 | −1.02 |

A value's bar is the root of the sum of the squares of its changes, and at least one in the last place that is printed.

### The polymorph's values

| At 300 K | Value | Error bar | The bar covers |
| --- | --- | --- | --- |
| Volume expansion, first order (10⁻⁶/K) | 88.6 | ±9.4 | supercell, mesh and strain; the two theories |
| Volume expansion, quasi-harmonic over volume (10⁻⁶/K) | 98.0 | ±17.0 | the two theories; the fit's range |
| Grüneisen parameter, αBV/Cv | 0.69 | ±0.07 | supercell, mesh and strain; the two theories |
| Cp (J/(K mol of atoms)) | 18.44 | ±0.08 | supercell, mesh and strain; the expansion's bar |
| Vibrational entropy (J/(K mol of atoms)) | 23.82 | ±0.02 | supercell, mesh and strain |
| Static bulk modulus (GPa) | 17.1 | ±0.1 | supercell, mesh and strain |
| Bulk modulus, quasi-harmonic over volume (GPa) | 13.9 | ±1.0 | the fit's range |
| Cp (J/(g K)) | 0.561 | ±0.002 | supercell, mesh and strain; the expansion's bar |
| Debye temperature of the hot limit, from the mean square frequency (K) | 987 | not calculated | nothing |

The linear expansion of F1 at 300 K, to first order and in 10⁻⁶/K, is:

| Run | Along a | Along b | Along c | Least principal value | Middle | Greatest |
| --- | --- | --- | --- | --- | --- | --- |
| Main | 24.1 | 28.6 | 28.3 | 15.0 | 24.4 | 49.2 |
| Repeated with other settings | 26.8 | 27.6 | 28.3 | 16.3 | 25.2 | 47.8 |

As a test, six supercells were drawn from the harmonic phonons' own distribution of displacements, with zero-point motion. This is the rms force that the harmonic constants miss in them, as a share of the whole, at the first of 100, 300 and 600 K where it passes 40%. The test's supercell is smaller than the phonons', and has harmonic constants of its own. A large share need not shift an element's mean frequency much.

| T (K) | All atoms of F1 | B | O | F | Sn |
| --- | --- | --- | --- | --- | --- |
| 600 | 41% | 31% | 37% | 47% | 46% |

No bar covers anharmonicity beyond the quasi-harmonic level or the functional's error. With the force constants interpolated between the supercell's own wave vectors, F1 has imaginary modes down to 0.33i THz, which are left out of any sum that meets them. At q = (0, 1/8, 0) in the conventional cell's reciprocal axes, interpolation gives 0.33i THz, and a supercell that holds that wave vector gives 0.35 THz. So that mode is an artefact of the interpolation. False softness tends to overstate the atoms' thermal motion, and makes other values that hang on the lowest modes less sure. In F1 41% of the rms force at 600 K isn't harmonic, so its values at that temperature and above are rough. No separate long-range electric term is added to the phonons, so the splitting of longitudinal from transverse optical modes is missing at Γ and rough near it. Values above room temperature assume that the phase survives.

The route over volume fits a parabola to the phonons' free energy and entropy. On the same volumes, other polynomials give:

| T (K) | Fit | Volume expansion (10⁻⁶/K) | Bulk modulus (GPa) |
| --- | --- | --- | --- |
| 600 | Parabola, as above | 109.3 | 11.3 |
| 600 | Cubic | 61.7 | 18.4 |
| 600 | Quartic | 54.2 | 20.9 |

So these quasi-harmonic values hang on the fit's order, which no bar covers. The higher orders also follow the noise more, so they don't replace the parabola's.

Further known sources of error: the form of the fit or interpolation.

## Thermal conductivity of the lattice of polymorph F1

The phonons here are calculated in the learned interatomic potential that was used for the structure search.

Phonons carry heat in two ways. Each mode travels as a particle until it is scattered, which gives κ = Σ c·v·v·τ/V from its heat capacity c, group velocity v and lifetime τ. Where branches lie closer together than their widths, heat also passes between them like a wave. That second part, the coherence, comes from the terms of the Green–Kubo formula that join two different branches at one wave vector, each weighted by a Lorentzian of their difference in frequency with the sum of their widths. It is negligible in simple crystals, but its share grows with temperature, and it can dominate in large or soft cells. Both need the modes' widths, and so the cubic part of the energy.

Polymorph F1's values are those of ordering S3 (P1, 26 atoms) alone. It stands for 100% of the weight at 300 K, which is its own and that of any other orderings that weren't calculated and are assigned to it. It is periodic, so disorder among the sites isn't included.

### Polymorph F1

The structure (26 atoms in the primitive cell) is at rest in the potential, and its harmonic constants come from a supercell of 2782 atoms.

#### How anharmonic it is

Six supercells were drawn at each temperature from the harmonic phonons' own distribution of displacements, with zero-point motion and without modes under 0.3 THz. The measure is the rms of the force that the harmonic constants miss, over the rms of the whole force. The test's supercell is smaller than the phonons', and has harmonic constants of its own. Perturbation theory is taken here to be rough where that passes 0.4.

| T (K) | All atoms | B | O | F | Sn |
| --- | --- | --- | --- | --- | --- |
| 100 | 0.226 | 0.215 | 0.205 | 0.245 | 0.237 |
| 300 | 0.296 | 0.256 | 0.246 | 0.340 | 0.329 |
| 600 | 0.406 | 0.314 | 0.367 | 0.466 | 0.459 |

#### Third-order force constants

Each atom of the primitive cell was moved by ±0.03 Å along each axis, together with each atom within 5.31 Å of it, in a supercell of 130 atoms. That took 42,120 supercells. From the force F on a third atom, Φ = −[F(+,+) − F(+,−) − F(−,+) + F(−,−)]/(4h²), where h is the step. The constants were kept for the 26,498 ordered sets of three atoms, the first in the primitive cell, that all lie within that range of one another. They should not depend on the order of the three, and averaging over the orders changed them by 0.35%. They should also sum to zero over any one atom, since moving the whole crystal costs nothing. The cut-off breaks that rule slightly, and restoring it changed them by 0.48%.

#### Widths

A mode decays into two others, or merges with one, at a rate given by the golden rule, and its width is that rate over 2π. The sum runs over a mesh of 245 wave vectors, of which 123 are distinct, with tetrahedra for the conservation of energy. Natural isotopes add a width that doesn't depend on temperature. Widths here are full widths in THz, and a lifetime is τ = 1/(2π × width). These are the optical modes at Γ. The rule fails for a mode that is wider than its frequency, and overstates the isotopes' width in a flat branch. No separate long-range electric term is added to the phonons, so the splitting of longitudinal from transverse optical modes is missing at Γ and rough near it.

| Mode | THz | Width at 100 K | 300 K | 600 K | From isotopes | Lifetime at 300 K (ps) |
| --- | --- | --- | --- | --- | --- | --- |
| 4 | 1.29 | 0.0193 | 0.0662 | 0.1347 | 0.0003 | 2.39 |
| 5 | 1.54 | 0.0359 | 0.1220 | 0.2481 | 0.0004 | 1.30 |
| 6 | 1.57 | 0.0262 | 0.0913 | 0.1863 | 0.0002 | 1.74 |
| 7 | 1.88 | 0.0321 | 0.1107 | 0.2259 | 0.0003 | 1.43 |
| 8 | 1.97 | 0.0361 | 0.1199 | 0.2432 | 0.0003 | 1.32 |
| 9 | 2.18 | 0.0379 | 0.1259 | 0.2553 | 0.0013 | 1.25 |
| 10 | 2.33 | 0.0638 | 0.2114 | 0.4293 | 0.0007 | 0.750 |
| 11 | 2.42 | 0.0586 | 0.1942 | 0.3940 | 0.0005 | 0.817 |
| 12 | 2.50 | 0.0651 | 0.2130 | 0.4316 | 0.0003 | 0.746 |
| 13 | 2.61 | 0.0434 | 0.1461 | 0.2973 | 0.0011 | 1.08 |
| 14 | 2.87 | 0.0501 | 0.1700 | 0.3469 | 0.0002 | 0.935 |
| 15 | 3.01 | 0.0483 | 0.1618 | 0.3297 | 0.0002 | 0.983 |
| 16 | 3.13 | 0.0535 | 0.1702 | 0.3440 | 0.0001 | 0.934 |
| 17 | 3.18 | 0.0499 | 0.1624 | 0.3309 | 0.0000 | 0.980 |
| 18 | 3.35 | 0.0524 | 0.1727 | 0.3512 | 0.0011 | 0.916 |
| 19 | 3.50 | 0.0591 | 0.1928 | 0.3920 | 0.0019 | 0.817 |
| 20 | 3.55 | 0.0672 | 0.2142 | 0.4335 | 0.0011 | 0.739 |
| 21 | 3.70 | 0.0647 | 0.2108 | 0.4287 | 0.0000 | 0.755 |
| 22 | 3.93 | 0.0489 | 0.1621 | 0.3314 | 0.0016 | 0.972 |
| 23 | 4.03 | 0.0659 | 0.2110 | 0.4279 | 0.0001 | 0.754 |
| 24 | 4.12 | 0.0481 | 0.1532 | 0.3104 | 0.0010 | 1.03 |
| 25 | 4.27 | 0.0524 | 0.1870 | 0.3849 | 0.0006 | 0.848 |
| 26 | 4.66 | 0.0845 | 0.2652 | 0.5375 | 0.0005 | 0.599 |
| 27 | 4.79 | 0.1051 | 0.3131 | 0.6307 | 0.0005 | 0.507 |
| 28 | 5.04 | 0.0794 | 0.2541 | 0.5183 | 0.0001 | 0.626 |
| 29 | 5.23 | 0.0844 | 0.2660 | 0.5396 | 0.0003 | 0.598 |
| 30 | 5.48 | 0.1118 | 0.3522 | 0.7227 | 0.0007 | 0.451 |
| 31 | 5.59 | 0.0749 | 0.2420 | 0.4931 | 0.0001 | 0.657 |
| 32 | 5.81 | 0.0612 | 0.1971 | 0.4018 | 0.0011 | 0.803 |
| 33 | 5.98 | 0.0705 | 0.2153 | 0.4366 | 0.0001 | 0.739 |
| 34 | 6.21 | 0.0839 | 0.2498 | 0.5037 | 0.0003 | 0.636 |
| 35 | 7.22 | 0.1745 | 0.5681 | 1.1534 | 0.0000 | 0.280 |
| 36 | 7.59 | 0.1528 | 0.5080 | 1.0341 | 0.0000 | 0.313 |
| 37 | 8.07 | 0.1749 | 0.5211 | 1.0497 | 0.0002 | 0.305 |
| 38 | 8.72 | 0.0569 | 0.1739 | 0.3579 | 0.0002 | 0.914 |
| 39 | 8.82 | 0.1308 | 0.3865 | 0.7811 | 0.0002 | 0.412 |
| 40 | 8.92 | 0.1700 | 0.5308 | 1.0766 | 0.0002 | 0.300 |
| 41 | 8.97 | 0.0764 | 0.2484 | 0.5142 | 0.0002 | 0.640 |
| 42 | 9.18 | 0.1502 | 0.5048 | 1.0370 | 0.0000 | 0.315 |
| 43 | 9.33 | 0.0630 | 0.2000 | 0.4094 | 0.0007 | 0.793 |
| 44 | 9.52 | 0.0677 | 0.2003 | 0.4060 | 0.0005 | 0.793 |
| 45 | 9.60 | 0.0600 | 0.1693 | 0.3419 | 0.0005 | 0.937 |
| 46 | 10.49 | 0.2437 | 0.6458 | 1.2783 | 0.0000 | 0.246 |
| 47 | 11.37 | 0.2056 | 0.4898 | 0.9556 | 0.0000 | 0.325 |
| 48 | 11.88 | 0.1187 | 0.2915 | 0.5749 | 0.0004 | 0.545 |
| 49 | 12.45 | 0.2526 | 0.5714 | 1.1066 | 0.0002 | 0.278 |
| 50 | 12.74 | 0.2567 | 0.5670 | 1.0975 | 0.0003 | 0.281 |
| 51 | 13.29 | 0.0687 | 0.1962 | 0.4090 | 0.0052 | 0.790 |
| 52 | 13.61 | 0.1377 | 0.3272 | 0.6472 | 0.0010 | 0.485 |
| 53 | 13.94 | 0.0586 | 0.2069 | 0.4383 | 0.0005 | 0.767 |
| 54 | 14.04 | 0.0373 | 0.0975 | 0.1963 | 0.0000 | 1.63 |
| 55 | 14.95 | 0.0699 | 0.1787 | 0.3610 | 0.0177 | 0.810 |
| 56 | 15.05 | 0.0660 | 0.1431 | 0.2859 | 0.0038 | 1.08 |
| 57 | 17.07 | 0.1292 | 0.2758 | 0.5315 | 0.0000 | 0.577 |
| 58 | 17.15 | 0.0585 | 0.1359 | 0.2692 | 0.0000 | 1.17 |
| 59 | 17.55 | 0.0398 | 0.0852 | 0.1732 | 0.0292 | 1.39 |
| 60 | 17.74 | 0.0354 | 0.0721 | 0.1461 | 0.0682 | 1.13 |
| 61 | 18.77 | 0.1993 | 0.3784 | 0.7179 | 0.0529 | 0.369 |
| 62 | 18.86 | 0.0594 | 0.1161 | 0.2267 | 0.0292 | 1.10 |
| 63 | 22.58 | 0.0540 | 0.1303 | 0.2824 | 0.0202 | 1.06 |
| 64 | 22.68 | 0.0843 | 0.2004 | 0.4230 | 0.0013 | 0.789 |
| 65 | 24.32 | 0.0205 | 0.0806 | 0.1810 | 0.0262 | 1.49 |
| 66 | 24.57 | 0.0238 | 0.0799 | 0.1738 | 0.0868 | 0.955 |
| 67 | 29.09 | 0.1982 | 0.5209 | 1.0458 | 0.7978 | 0.121 |
| 68 | 29.37 | 0.1493 | 0.4731 | 0.9855 | 1.0657 | 0.103 |
| 69 | 30.46 | 0.1313 | 0.4372 | 0.9122 | the rule fails | none |
| 70 | 30.70 | 0.1051 | 0.3571 | 0.7467 | 0.0000 | 0.446 |
| 71 | 31.37 | 0.1458 | 0.3834 | 0.7616 | 1.4119 | 0.0887 |
| 72 | 31.77 | 0.2763 | 0.6165 | 1.1735 | 2.1360 | 0.0578 |
| 73 | 32.17 | 0.6076 | 1.0438 | 1.8411 | 0.0000 | 0.152 |
| 74 | 32.61 | 0.2410 | 0.5720 | 1.0982 | 3.1158 | 0.0432 |
| 75 | 32.87 | 0.2895 | 0.6633 | 1.2611 | 0.5877 | 0.127 |
| 76 | 33.23 | 0.1905 | 0.4683 | 0.9027 | 0.1187 | 0.271 |
| 77 | 34.16 | 0.2098 | 0.4528 | 0.8434 | 0.0352 | 0.326 |
| 78 | 34.39 | 0.2519 | 0.4978 | 0.9043 | 0.6294 | 0.141 |

Over the whole mesh at 300 K, with the branches numbered by frequency and the means weighted by heat capacity:

| Branch | Mean THz | Heat capacity (kJ/(m³ K)) | Mean speed (km/s) | Mean width (THz) | Particle conductivity (mW/(m K)) |
| --- | --- | --- | --- | --- | --- |
| 1 | 0.84 | 38.3 | 1.262 | 0.0499 | 139.0 |
| 2 | 1.00 | 38.5 | 1.046 | 0.0523 | 84.5 |
| 3 | 1.21 | 38.5 | 0.910 | 0.0648 | 59.4 |
| 4 | 1.40 | 38.6 | 0.584 | 0.0780 | 11.8 |
| 5 | 1.56 | 38.6 | 0.454 | 0.0934 | 5.8 |
| 6 | 1.67 | 38.6 | 0.443 | 0.0984 | 5.1 |
| 7 | 1.83 | 38.5 | 0.443 | 0.1039 | 4.5 |
| 8 | 2.01 | 38.5 | 0.316 | 0.1212 | 2.0 |
| 9 | 2.18 | 38.4 | 0.307 | 0.1348 | 1.7 |
| 10 | 2.33 | 38.3 | 0.263 | 0.1835 | 0.9 |
| 11 | 2.44 | 38.3 | 0.345 | 0.1702 | 1.7 |
| 12 | 2.54 | 38.3 | 0.316 | 0.1696 | 1.4 |
| 13 | 2.63 | 38.2 | 0.325 | 0.1644 | 1.7 |
| 14 | 2.85 | 38.1 | 0.334 | 0.1827 | 1.6 |
| 15 | 3.04 | 38.0 | 0.275 | 0.1631 | 1.1 |
| 16 | 3.12 | 38.0 | 0.244 | 0.1750 | 0.9 |
| 17 | 3.25 | 37.9 | 0.246 | 0.1885 | 0.9 |
| 18 | 3.36 | 37.9 | 0.278 | 0.1797 | 1.0 |
| 19 | 3.47 | 37.8 | 0.315 | 0.1942 | 1.2 |
| 20 | 3.57 | 37.8 | 0.315 | 0.2087 | 1.1 |
| 21 | 3.81 | 37.6 | 0.262 | 0.1927 | 0.9 |
| 22 | 3.96 | 37.5 | 0.217 | 0.1973 | 0.6 |
| 23 | 4.09 | 37.4 | 0.203 | 0.2007 | 0.5 |
| 24 | 4.23 | 37.3 | 0.224 | 0.2019 | 0.6 |
| 25 | 4.48 | 37.2 | 0.333 | 0.2203 | 1.3 |
| 26 | 4.65 | 37.1 | 0.240 | 0.2376 | 0.6 |
| 27 | 4.84 | 36.9 | 0.345 | 0.2964 | 0.9 |
| 28 | 5.10 | 36.7 | 0.278 | 0.2575 | 0.7 |
| 29 | 5.24 | 36.6 | 0.330 | 0.2482 | 1.0 |
| 30 | 5.46 | 36.4 | 0.330 | 0.2732 | 0.9 |
| 31 | 5.67 | 36.2 | 0.336 | 0.2680 | 1.0 |
| 32 | 5.85 | 36.1 | 0.311 | 0.2141 | 1.1 |
| 33 | 6.16 | 35.8 | 0.440 | 0.2241 | 2.4 |
| 34 | 6.44 | 35.5 | 0.692 | 0.2437 | 5.4 |
| 35 | 7.30 | 34.7 | 0.210 | 0.5925 | 0.2 |
| 36 | 7.75 | 34.2 | 0.292 | 0.3986 | 0.6 |
| 37 | 8.21 | 33.7 | 0.586 | 0.3972 | 1.8 |
| 38 | 8.65 | 33.1 | 0.407 | 0.3610 | 0.9 |
| 39 | 8.83 | 32.9 | 0.251 | 0.2723 | 0.5 |
| 40 | 8.96 | 32.8 | 0.277 | 0.2304 | 0.7 |
| 41 | 9.10 | 32.6 | 0.254 | 0.3291 | 0.5 |
| 42 | 9.28 | 32.4 | 0.269 | 0.2898 | 0.5 |
| 43 | 9.46 | 32.2 | 0.318 | 0.2262 | 1.1 |
| 44 | 9.60 | 32.0 | 0.265 | 0.2102 | 0.9 |
| 45 | 9.86 | 31.6 | 1.101 | 0.4229 | 6.3 |
| 46 | 10.90 | 30.3 | 0.990 | 0.7166 | 3.4 |
| 47 | 11.54 | 29.4 | 0.456 | 0.5422 | 1.0 |
| 48 | 11.96 | 28.8 | 0.366 | 0.3641 | 0.8 |
| 49 | 12.28 | 28.4 | 0.417 | 0.3966 | 0.8 |
| 50 | 12.69 | 27.8 | 0.406 | 0.5693 | 0.6 |
| 51 | 13.27 | 27.0 | 0.226 | 0.2406 | 0.4 |
| 52 | 13.52 | 26.6 | 0.299 | 0.2543 | 0.6 |
| 53 | 13.97 | 26.0 | 0.080 | 0.2154 | 0.0 |
| 54 | 14.10 | 25.8 | 0.168 | 0.1576 | 0.3 |
| 55 | 14.95 | 24.6 | 0.127 | 0.1839 | 0.1 |
| 56 | 15.13 | 24.3 | 0.273 | 0.1785 | 0.6 |
| 57 | 17.01 | 21.7 | 0.128 | 0.2688 | 0.1 |
| 58 | 17.19 | 21.4 | 0.139 | 0.1974 | 0.1 |
| 59 | 17.59 | 20.8 | 0.173 | 0.1462 | 0.3 |
| 60 | 17.72 | 20.7 | 0.144 | 0.1304 | 0.2 |
| 61 | 18.76 | 19.2 | 0.075 | 0.3813 | 0.0 |
| 62 | 18.88 | 19.1 | 0.080 | 0.2220 | 0.0 |
| 63 | 22.62 | 14.4 | 0.114 | 0.1934 | 0.1 |
| 64 | 22.72 | 14.3 | 0.120 | 0.2277 | 0.1 |
| 65 | 24.41 | 12.4 | 0.360 | 0.2511 | 0.6 |
| 66 | 24.64 | 12.2 | 0.521 | 0.1545 | 1.9 |
| 67 | 29.01 | 8.2 | 0.717 | 1.3273 | 0.3 |
| 68 | 29.54 | 7.8 | 0.596 | 1.7735 | 0.2 |
| 69 | 30.47 | 7.1 | 0.225 | the rule fails | 0.0 |
| 70 | 30.85 | 6.9 | 0.310 | 2.7121 | 0.0 |
| 71 | 31.44 | 6.5 | 0.343 | 2.0972 | 0.0 |
| 72 | 31.70 | 6.3 | 0.292 | 2.7743 | 0.0 |
| 73 | 32.36 | 5.9 | 0.506 | 2.1262 | 0.1 |
| 74 | 32.59 | 5.8 | 0.377 | 2.7375 | 0.0 |
| 75 | 32.97 | 5.6 | 0.832 | 1.2636 | 0.2 |
| 76 | 33.82 | 5.1 | 1.195 | 1.0800 | 0.5 |
| 77 | 34.64 | 4.7 | 1.077 | 1.3441 | 0.3 |
| 78 | 35.34 | 4.4 | 1.971 | 1.1962 | 1.2 |

The heat capacity comes to 2.19 MJ/(m³ K), and the last column to 0.374 W/(m K). The mean mode moves at 0.38 km/s and has a width of 0.30 THz, against a mean spacing between branches of 36.34/78 = 0.47 THz. Weighted by the particle conductivity, the median speed is 1.81 km/s, the median lifetime 3.7 ps and the median mean free path 7.3 nm.

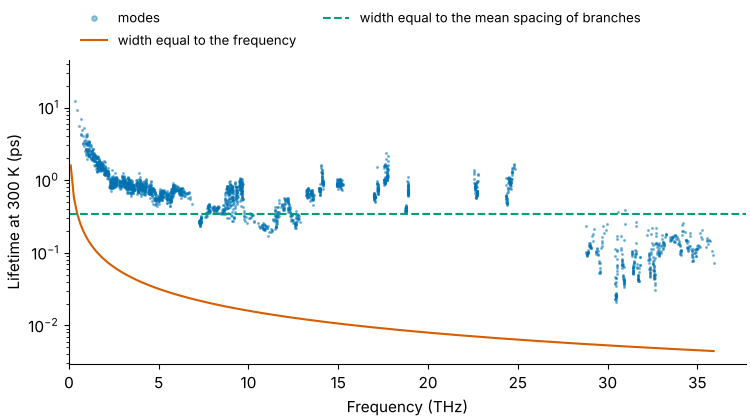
The lifetimes at 300 K of 2,500 modes of F1, picked at random from the mesh's distinct wave vectors. Modes below the dashed line overlap their neighbours, as do some above it where branches crowd. Below the solid line a mode would hardly oscillate, and none of those drawn lies there. The short lifetimes in flat branches from 30.5 THz up are probably artefacts of the rule for isotopes, which fails there.

#### The conductivity

Conductivities are in W/(m K). x, y and z are the Cartesian axes in which the conventional cell's unit vectors are a = (1.000, 0.000, 0.000), b = (−0.394, 0.919, 0.000), c = (−0.019, −0.357, 0.934).

| T (K) | xx | yy | zz | yz | xz | xy | Mean as particles | Mean between branches | Mean in total | Width ÷ frequency, capped at 100%, mean by heat capacity |
| --- | --- | --- | --- | --- | --- | --- | --- | --- | --- | --- |
| 50 | 2.882 | 2.292 | 2.435 | −0.048 | 0.510 | 0.306 | 2.504 | 0.032 | 2.537 | 0.8% |
| 100 | 1.343 | 1.097 | 1.148 | −0.018 | 0.214 | 0.140 | 1.105 | 0.091 | 1.196 | 1.7% |
| 150 | 0.962 | 0.815 | 0.846 | −0.010 | 0.134 | 0.109 | 0.730 | 0.144 | 0.874 | 2.4% |
| 200 | 0.797 | 0.697 | 0.724 | −0.007 | 0.096 | 0.097 | 0.550 | 0.189 | 0.740 | 3.1% |
| 300 | 0.661 | 0.609 | 0.633 | −0.007 | 0.058 | 0.086 | 0.374 | 0.260 | 0.634 | 4.4% |
| 400 | 0.613 | 0.586 | 0.608 | −0.008 | 0.036 | 0.081 | 0.286 | 0.316 | 0.602 | 5.5% |
| 500 | 0.596 | 0.582 | 0.604 | −0.010 | 0.023 | 0.078 | 0.233 | 0.361 | 0.594 | 6.7% |
| 600 | 0.590 | 0.586 | 0.608 | −0.012 | 0.013 | 0.077 | 0.197 | 0.397 | 0.595 | 7.9% |
| 750 | 0.593 | 0.598 | 0.620 | −0.015 | 0.001 | 0.078 | 0.161 | 0.443 | 0.603 | 9.7% |
| 900 | 0.602 | 0.612 | 0.635 | −0.017 | −0.007 | 0.079 | 0.135 | 0.481 | 0.616 | 11.5% |

At 300 K the principal values are 0.529, 0.632 and 0.742, and the terms between branches give 41% of the mean. From 300 to 600 K the mean goes as T to the power −0.09, where particles with a classical heat capacity would give −1. The value at 50 K hangs on few modes, and is the least sure.

With the heat capacity C, the mean conductivity gives the diffusivity κ/C, which sets how fast a change of temperature spreads, and the effusivity √(κC), which sets how much heat a surface takes up.

| T (K) | κ (W/(m K)) | C (MJ/(m³ K)) | Diffusivity (mm²/s) | Effusivity (W √s/(m² K)) |
| --- | --- | --- | --- | --- |
| 100 | 1.20 | 1.19 | 1.01 | 1190 |
| 300 | 0.634 | 2.19 | 0.290 | 1180 |
| 600 | 0.595 | 2.70 | 0.221 | 1270 |

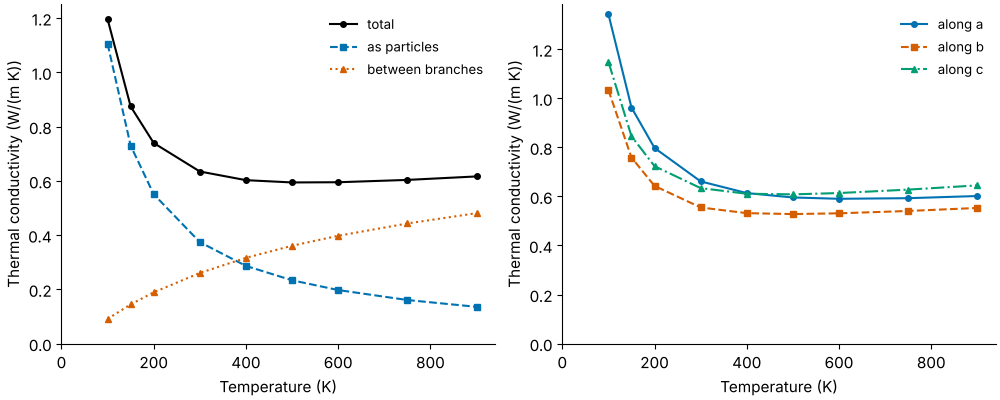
The lattice's thermal conductivity of F1, from the first run (on a mesh, with Lorentzian lines), as the mean over directions with its two parts (left), and in total along the conventional cell's axes (right).

#### Which phonons carry it

| Frequency (THz) | Particle conductivity at 300 K (mW/(m K)) |
| --- | --- |
| 0.00 to 1.82 | 307.1 |
| 1.82 to 3.64 | 20.2 |
| 3.64 to 5.46 | 7.5 |
| 5.46 to 7.28 | 10.4 |
| 7.28 to 9.10 | 4.9 |
| 9.10 to 10.91 | 11.2 |
| 10.91 to 12.73 | 4.0 |
| 12.73 to 14.55 | 1.6 |
| 14.55 to 16.37 | 0.8 |
| 16.37 to 18.19 | 0.8 |
| 18.19 to 20.01 | 0.1 |
| 20.01 to 21.83 | 0.0 |
| 21.83 to 23.65 | 0.1 |
| 23.65 to 25.47 | 2.5 |
| 25.47 to 27.29 | 0.0 |
| 27.29 to 29.10 | 0.1 |
| 29.10 to 30.92 | 0.4 |
| 30.92 to 32.74 | 0.1 |
| 32.74 to 34.56 | 0.9 |
| 34.56 to 36.38 | 1.4 |

| Mean free path up to (nm) | Share of the particle conductivity |
| --- | --- |
| 0.12 | 0.7% |
| 0.24 | 4.1% |
| 0.48 | 11.3% |
| 0.96 | 18.0% |
| 1.9 | 24.9% |
| 3.9 | 35.6% |
| 7.7 | 53.3% |
| 15 | 71.6% |
| 31 | 88.1% |

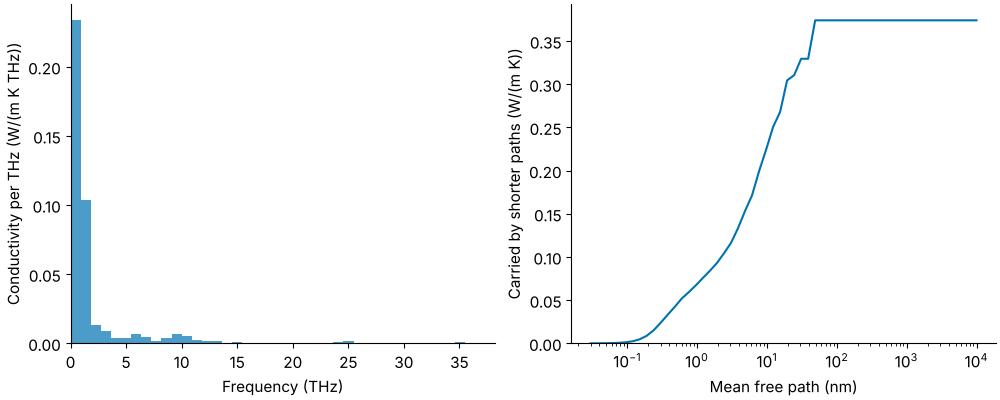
Which phonons of F1 carry the particle part of the conductivity at 300 K, by frequency (left) and accumulated over mean free path (right). Half of it comes from under 0.8 THz, and half from paths shorter than 7.3 nm.

Walls a distance L apart add a rate of about v/L to each mode. This is the mean conductivity with them, taking the terms between branches as unchanged, beside that of an isotopically pure crystal.

| T (K) | Large crystal | L = 10 nm | L = 30 nm | L = 100 nm | L = 1,000 nm | No isotopes |
| --- | --- | --- | --- | --- | --- | --- |
| 100 | 1.20 | 0.475 | 0.692 | 0.925 | 1.15 | 1.20 |
| 300 | 0.634 | 0.483 | 0.549 | 0.599 | 0.630 | 0.640 |
| 600 | 0.595 | 0.541 | 0.569 | 0.585 | 0.594 | 0.601 |

#### Convergence

At 300 K, as means over directions in W/(m K):

| Run | Wave vectors | Range of the constants (Å) | As particles | Between branches | Total |
| --- | --- | --- | --- | --- | --- |
| Main | 245 | 5.31 | 0.374 | 0.260 | 0.634 |
| Coarser mesh | 100 | 5.31 | 0.382 | 0.266 | 0.648 |
| Coarser mesh and shorter range | 100 | 4.35 | 0.473 | 0.258 | 0.731 |

The runs' differences give an error bar on the mean at 300 K. Where the finer mesh gives more, what a mesh misses is taken to go as its spacing.

| Source | Arithmetic | Change (W/(m K)) |
| --- | --- | --- |
| Mesh | 0.648 − 0.634 | 0.014 |
| Range of the constants | 0.731 − 0.648 | 0.083 |

The root of the sum of their squares is 0.084 W/(m K).

A finite mesh misses the longest sound waves, and relaxation times treat collisions that keep the crystal momentum as if they resisted the flow. Both tend to make the value too low, and leaving out four-phonon scattering and defects makes it too high.

### The polymorph's values

At 300 K the mean is 0.63 ± 0.08 W/(m K). That bar is the mean's alone, and covers the mesh and the range of the third-order constants, but those constants weren't tested against DFT for F1. It doesn't cover the harmonic supercell's size, four-phonon scattering, the shift of frequencies with temperature or defects, which may matter more.

At 300 K F1 conducts 0.661, 0.555 and 0.634 W/(m K) along its conventional axes a, b and c. Half of its particle part comes from mean free paths under 7.3 nm, and grains of 30 nm would bring the mean down to 0.549 W/(m K).

The formula for the coherence counts beating within one layer, chain or molecular unit as flow, even where no force joins that unit to the next. So it can overstate the conductivity across weak bonds, and with it the mean, which the bar doesn't cover. With the force constants interpolated between the supercell's own wave vectors, F1 has imaginary modes down to 0.33i THz, which are left out of any sum that meets them. At q = (0, 1/8, 0) in the conventional cell's reciprocal axes, interpolation gives 0.33i THz, and a supercell that holds that wave vector gives 0.35 THz. So that mode is an artefact of the interpolation. False softness tends to overstate the atoms' thermal motion, and makes other values that hang on the lowest modes less sure. In F1 41% of the rms force at 600 K isn't harmonic, so its values at that temperature and above are rough. No separate long-range electric term is added to the phonons, so the splitting of longitudinal from transverse optical modes is missing at Γ and rough near it. The values are for a perfect crystal, and assume that the phase survives at each temperature.

The terms between branches here have Lorentzian lines, which overstate the pairs of modes that lie far apart in frequency. A rough test took the modes as damped oscillators instead, with 16 wave vectors, a small supercell and the widths found before. At 300 K it lowers the mean conductivity of F1 by 8%, or 9% in the worst direction. So the values with Lorentzians are probably too high by about that much, which their bars don't cover.

Further known sources of error: the Lorentzian lines, which overstate the terms between branches.

## Inelastic neutron scattering of polymorph F1

The phonons here are calculated in the learned interatomic potential that was used for the structure search.

A neutron that creates a phonon loses that phonon's energy, so the scattering at each momentum transfer Q maps the spectrum. For one mode of angular frequency ω and eigenvector e, the strength is |Σ b·exp(−Q·U·Q/2)·(Q·e)/√m|²·(n + 1)·ħ/(2ω). Σ runs over the primitive cell's N atoms, b is the natural element's coherent scattering length in pymatgen's table, U the atom's mean square displacement, m its mass and n the mode's occupation. The dynamical matrix is taken at Q with the atoms' positions in its phases, so e already holds the phase factor through which the atoms interfere. S(Q, E) is the sum of the strengths in an energy bin, averaged over the directions of Q, and divided by N and by the bin's width. Modes under 0.1 THz are left out.

Polymorph F1's values are those of ordering S3 (P1, 26 atoms) alone. It stands for 100% of the weight at 300 K, which is its own and that of any other orderings that weren't calculated and are assigned to it. It is periodic, so disorder among the sites isn't included.

### Polymorph F1

The phonons are the learned potential's, from a supercell of 2782 atoms. In each of 40 shells of Q, 0.25 1/Å thick, 100 vectors were drawn at random. The table gives S(Q, E) in thousandths of fm² per meV and atom, averaged over ranges of Q in 1/Å. Empty rows are skipped. Below the optical modes the scattering comes from few of the vectors, and is the least sure. Warming fills the low modes, but its thermal factor also weakens every one-phonon line, so the warm spectrum can lie under the cold one at high energies.

| Energy (meV) | 20 K, Q 0 to 2 | 20 K, Q 2 to 4 | 20 K, Q 4 to 6 | 20 K, Q 6 to 8 | 20 K, Q 8 to 10 | 300 K, Q 2 to 10 |
| --- | --- | --- | --- | --- | --- | --- |
| 0.0 to 2.6 | 2.5 | 18.9 | 51.3 | 91.0 | 110.2 | 275.0 |
| 2.6 to 5.2 | 6.0 | 48.3 | 141.7 | 223.3 | 342.2 | 463.6 |
| 5.2 to 7.8 | 7.6 | 59.6 | 163.7 | 254.8 | 405.4 | 364.0 |
| 7.8 to 10.4 | 7.2 | 51.7 | 140.7 | 224.0 | 338.1 | 218.7 |
| 10.4 to 13.0 | 5.6 | 49.4 | 123.4 | 205.6 | 292.1 | 156.0 |
| 13.0 to 15.6 | 4.6 | 37.1 | 90.4 | 149.0 | 219.7 | 104.8 |
| 15.6 to 18.2 | 3.3 | 26.1 | 64.9 | 109.2 | 158.9 | 70.8 |
| 18.2 to 20.8 | 2.9 | 22.8 | 58.6 | 92.9 | 134.9 | 55.4 |
| 20.8 to 23.4 | 3.0 | 22.2 | 53.0 | 85.3 | 125.1 | 48.0 |
| 23.4 to 26.1 | 2.7 | 15.3 | 41.0 | 62.3 | 98.6 | 34.6 |
| 26.1 to 28.7 | 0.7 | 3.3 | 10.6 | 15.7 | 22.0 | 8.1 |
| 28.7 to 31.3 | 0.7 | 4.3 | 11.4 | 19.4 | 26.8 | 9.4 |
| 31.3 to 33.9 | 0.8 | 5.8 | 14.7 | 24.3 | 35.5 | 11.8 |
| 33.9 to 36.5 | 1.1 | 7.9 | 20.6 | 36.6 | 48.0 | 14.8 |
| 36.5 to 39.1 | 2.9 | 15.3 | 42.9 | 67.3 | 90.3 | 26.4 |
| 39.1 to 41.7 | 1.7 | 8.3 | 22.7 | 37.6 | 55.4 | 14.6 |
| 41.7 to 44.3 | 0.2 | 1.1 | 3.2 | 6.0 | 8.8 | 2.5 |
| 44.3 to 46.9 | 0.4 | 2.6 | 7.0 | 11.8 | 16.9 | 4.9 |
| 46.9 to 49.5 | 0.7 | 4.3 | 13.1 | 21.2 | 31.4 | 8.3 |
| 49.5 to 52.1 | 0.9 | 4.2 | 11.2 | 19.9 | 29.1 | 7.1 |
| 52.1 to 54.7 | 0.6 | 2.6 | 7.9 | 13.9 | 18.5 | 5.1 |
| 54.7 to 57.3 | 0.8 | 4.2 | 15.7 | 21.8 | 32.6 | 8.0 |
| 57.3 to 59.9 | 0.7 | 3.5 | 16.3 | 22.2 | 35.0 | 7.6 |
| 59.9 to 62.5 | 0.5 | 2.5 | 11.7 | 15.0 | 25.3 | 5.5 |
| 62.5 to 65.1 | 0.1 | 0.8 | 3.6 | 4.4 | 7.7 | 1.6 |
| 67.7 to 70.3 | 0.2 | 0.8 | 3.3 | 6.4 | 8.9 | 2.1 |
| 70.3 to 72.9 | 0.8 | 3.6 | 18.1 | 24.8 | 37.3 | 9.2 |
| 72.9 to 75.6 | 0.2 | 1.3 | 8.0 | 9.4 | 16.2 | 3.7 |
| 75.6 to 78.2 | 0.7 | 2.7 | 12.1 | 16.4 | 24.4 | 5.9 |
| 78.2 to 80.8 | 0.0 | 0.1 | 0.8 | 0.8 | 1.4 | 0.3 |
| 91.2 to 93.8 | 0.7 | 1.6 | 4.9 | 8.9 | 11.1 | 3.0 |
| 93.8 to 96.4 | 0.6 | 1.4 | 4.8 | 8.9 | 11.4 | 3.0 |
| 99.0 to 101.6 | 0.6 | 1.6 | 5.8 | 9.5 | 14.4 | 3.4 |
| 101.6 to 104.2 | 0.4 | 1.0 | 3.7 | 6.1 | 9.8 | 2.2 |
| 117.2 to 119.8 | 0.1 | 1.2 | 1.7 | 4.7 | 6.3 | 1.6 |
| 119.8 to 122.4 | 0.3 | 2.9 | 4.9 | 11.5 | 15.1 | 4.0 |
| 122.4 to 125.0 | 0.1 | 0.7 | 1.0 | 2.4 | 3.1 | 0.9 |
| 125.0 to 127.7 | 0.4 | 4.1 | 4.6 | 13.8 | 15.8 | 4.6 |
| 127.7 to 130.3 | 0.2 | 3.1 | 4.2 | 10.8 | 13.1 | 3.6 |
| 130.3 to 132.9 | 0.2 | 2.7 | 4.1 | 10.0 | 13.0 | 3.3 |
| 132.9 to 135.5 | 0.4 | 5.0 | 7.0 | 17.8 | 22.0 | 6.1 |
| 135.5 to 138.1 | 0.2 | 2.0 | 3.0 | 7.6 | 9.9 | 2.6 |
| 138.1 to 140.7 | 0.1 | 1.4 | 2.5 | 5.0 | 6.7 | 1.9 |
| 140.7 to 143.3 | 0.2 | 1.7 | 2.7 | 6.6 | 9.2 | 2.3 |
| 143.3 to 145.9 | 0.1 | 1.9 | 3.0 | 7.0 | 8.5 | 2.4 |
| 145.9 to 148.5 | 0.1 | 1.2 | 1.6 | 3.4 | 5.4 | 1.4 |
| 148.5 to 151.1 | 0.0 | 0.1 | 0.2 | 0.5 | 0.5 | 0.2 |

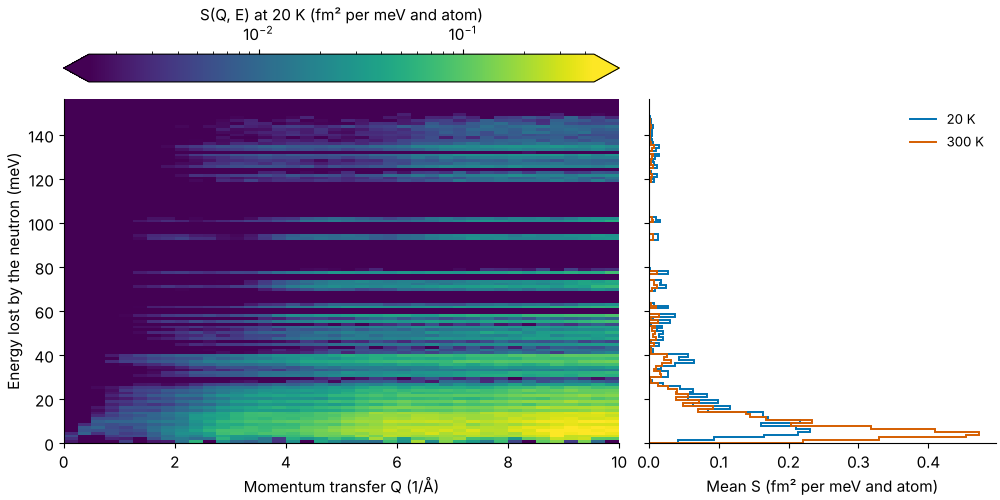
The coherent one-phonon scattering by a powder of F1 at 20 K (left, on a logarithmic scale), and its mean over Q from 2 to 10 1/Å at two temperatures (right). The speckle comes from sampling 100 vectors in each shell of Q.

These are the peaks of the mean spectrum at 20 K. A peak is a bin, 1.30 meV wide, that stands over three combined standard errors above the dip between it and any higher one. The search starts after the first bin that lies wholly above 0.1 THz, and at most the ten highest are listed.

| Energy (meV) | THz | S (fm² per meV and atom) | Standard error of S over ten batches of directions |
| --- | --- | --- | --- |
| 5.9 | 1.42 | 0.2313 | ±0.0023 |
| 9.8 | 2.36 | 0.2168 | ±0.0040 |
| 16.3 | 3.94 | 0.1163 | ±0.0011 |
| 18.9 | 4.57 | 0.0986 | ±0.0019 |
| 21.5 | 5.20 | 0.0839 | ±0.0019 |
| 31.9 | 7.72 | 0.0284 | ±0.0004 |
| 37.1 | 8.98 | 0.0645 | ±0.0012 |
| 39.7 | 9.61 | 0.0557 | ±0.0009 |
| 55.4 | 13.39 | 0.0308 | ±0.0006 |
| 58.0 | 14.02 | 0.0384 | ±0.0006 |

### Limits

As a test, six supercells were drawn from the harmonic phonons' own distribution of displacements, with zero-point motion. This is the rms force that the harmonic constants miss in them, as a share of the whole, at the first of 100, 300 and 600 K where it passes 40%. The test's supercell is smaller than the phonons', and has harmonic constants of its own. A large share need not shift an element's mean frequency much.

| T (K) | All atoms of F1 | B | O | F | Sn |
| --- | --- | --- | --- | --- | --- |
| 600 | 41% | 31% | 37% | 47% | 46% |

The bars cover the sampling alone. Incoherent scattering, absorption, scattering by several phonons and the modes' widths are left out, as is which Q and E an instrument can reach. With the force constants interpolated between the supercell's own wave vectors, F1 has imaginary modes down to 0.33i THz, which are left out of any sum that meets them. At q = (0, 1/8, 0) in the conventional cell's reciprocal axes, interpolation gives 0.33i THz, and a supercell that holds that wave vector gives 0.35 THz. So that mode is an artefact of the interpolation. False softness tends to overstate the atoms' thermal motion, and makes other values that hang on the lowest modes less sure. In F1 41% of the rms force at 600 K isn't harmonic, so its values at that temperature and above are rough. No separate long-range electric term is added to the phonons, so the splitting of longitudinal from transverse optical modes is missing at Γ and rough near it. Neutrons are strongly absorbed by natural B, and that absorption is left out.

## Powder patterns and thermal motion of polymorph F1

DFT here is VASP in r²SCAN+rVV10.

The phonons here are calculated in the learned interatomic potential that was used for the structure search.

A powder pattern is how a laboratory would recognise the phase. The lines' places follow from the cell by Bragg's law, λ = 2d sin θ, and their strengths from the structure factor F = Σ f·exp(−2π² g·U·g)·exp(2πi g·r), summed over the atoms. Here g is the reciprocal vector of length 1/d, r an atom's place, U its tensor of mean square displacements, and f its scattering strength. For X-rays f starts at the atomic number and falls with sin θ/λ, and for neutrons it's a fixed length, which doesn't grow with the atomic number. Both come from standard tables for neutral, natural atoms. The wavelength is set to λ = 1.5406 Å (copper Kα₁) throughout.

Polymorph F1's values are those of ordering S3 (P1, 26 atoms) alone. It stands for 100% of the weight at 300 K, which is its own and that of any other orderings that weren't calculated and are assigned to it. It is periodic, so disorder among the sites isn't included.

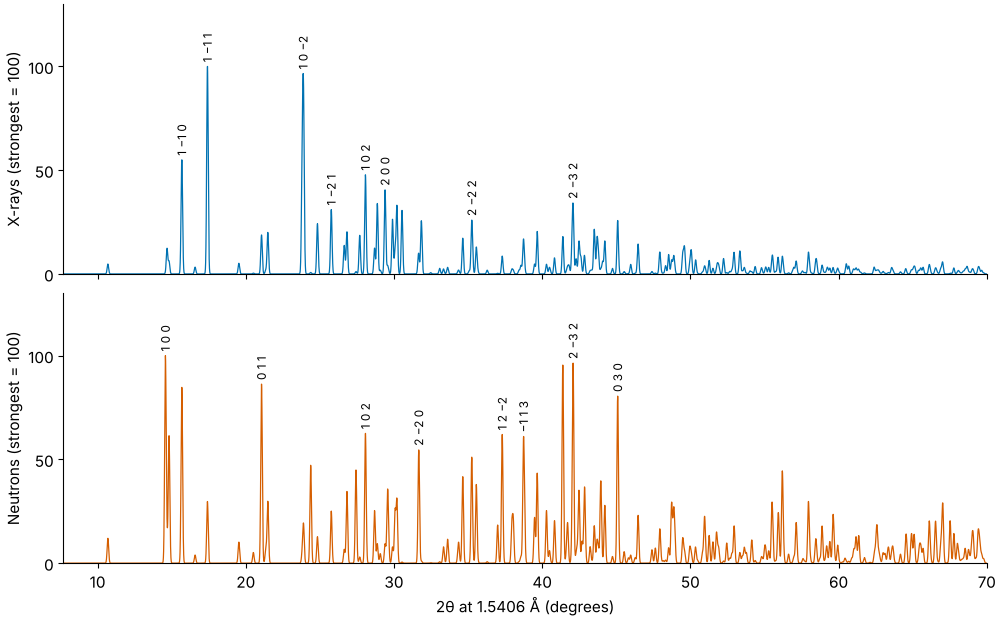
The calculated powder pattern of F1, for X-rays (top) and neutrons (bottom). Lines are given a full width of 0.12°, and some strong peaks are labelled, in the conventional cell of F1, by the reflection that adds the most at their top.

### Polymorph F1

DFT's static cell, in P1, has a = 6.659, b = 6.956 and c = 8.736 Å, with α = 108.8°, β = 90.9° and γ = 113.3°. The thermal strain comes from the learned potential's phonons in twelve strained cells. To first order it is the elastic compliance times Σ E·γ/V, where E is a mode's energy with its zero-point part, γ its Grüneisen tensor and V the volume. At 300 K that gives 0.80%, 0.86% and 1.10% along a, b and c. The cell then has a = 6.713, b = 7.016 and c = 8.832 Å, with α = 108.3°, β = 91.3° and γ = 113.4°, which is 3.0% larger in volume. The fractional coordinates are left as DFT's.

#### Thermal motion

An atom of mass m has U = Σ E·e·e*/(m·ω²), averaged over the mesh's wave vectors and summed over the branches, where E is a mode's energy with its zero-point part and e the atom's part of its eigenvector. These come from the learned potential's harmonic phonons, on a mesh of 10×10×8. A finite mesh misses a little of the longest waves' motion. At 300 K the distinct sites have the following, in Å², with B = 8π²U for the mean.

| Element and Wyckoff letter | x | y | z | Least U | Middle | Greatest | Mean U | B |
| --- | --- | --- | --- | --- | --- | --- | --- | --- |
| B a | 0.7029 | 0.3410 | 0.0851 | 0.0163 | 0.0191 | 0.0244 | 0.0199 | 1.57 |
| B a | 0.4235 | 0.2163 | 0.2653 | 0.0148 | 0.0166 | 0.0226 | 0.0180 | 1.42 |
| B a | 0.2513 | 0.6329 | 0.8972 | 0.0156 | 0.0186 | 0.0226 | 0.0189 | 1.49 |
| B a | 0.5374 | 0.7583 | 0.7223 | 0.0164 | 0.0174 | 0.0213 | 0.0184 | 1.45 |
| O a | 0.5730 | 0.1742 | 0.1559 | 0.0155 | 0.0166 | 0.0244 | 0.0188 | 1.49 |
| O a | 0.3853 | 0.8010 | 0.8309 | 0.0161 | 0.0168 | 0.0200 | 0.0176 | 1.39 |
| F a | 0.7602 | 0.5595 | 0.1916 | 0.0169 | 0.0380 | 0.0438 | 0.0329 | 2.60 |
| F a | 0.8958 | 0.3069 | 0.0542 | 0.0204 | 0.0292 | 0.0383 | 0.0293 | 2.32 |
| F a | 0.5418 | 0.3352 | 0.4298 | 0.0155 | 0.0210 | 0.0442 | 0.0269 | 2.12 |
| F a | 0.2523 | 0.0130 | 0.2623 | 0.0208 | 0.0271 | 0.0329 | 0.0269 | 2.13 |
| F a | 0.0636 | 0.6754 | 0.9362 | 0.0187 | 0.0264 | 0.0378 | 0.0276 | 2.18 |
| F a | 0.1765 | 0.4143 | 0.7802 | 0.0174 | 0.0327 | 0.0373 | 0.0291 | 2.30 |
| F a | 0.4192 | 0.6435 | 0.5563 | 0.0161 | 0.0196 | 0.0457 | 0.0271 | 2.14 |
| F a | 0.6182 | 0.6189 | 0.7616 | 0.0157 | 0.0244 | 0.0433 | 0.0278 | 2.19 |
| F a | 0.3260 | 0.3411 | 0.2245 | 0.0152 | 0.0273 | 0.0425 | 0.0283 | 2.24 |
| F a | 0.5789 | 0.9033 | 0.3577 | 0.0168 | 0.0220 | 0.0307 | 0.0232 | 1.83 |
| F a | 0.9378 | 0.2631 | 0.3962 | 0.0190 | 0.0211 | 0.0380 | 0.0260 | 2.06 |
| F a | 0.5828 | 0.3041 | 0.9352 | 0.0166 | 0.0300 | 0.0396 | 0.0287 | 2.27 |
| F a | 0.9913 | 0.6672 | 0.6136 | 0.0148 | 0.0231 | 0.0286 | 0.0222 | 1.75 |
| F a | 0.7132 | 0.9547 | 0.7295 | 0.0194 | 0.0332 | 0.0463 | 0.0330 | 2.60 |
| F a | 0.3292 | 0.0106 | 0.5955 | 0.0164 | 0.0206 | 0.0307 | 0.0226 | 1.78 |
| F a | 0.3679 | 0.6489 | 0.0393 | 0.0156 | 0.0316 | 0.0392 | 0.0288 | 2.27 |
| Sn a | 0.7718 | 0.9794 | 0.1711 | 0.0150 | 0.0195 | 0.0226 | 0.0190 | 1.50 |
| Sn a | 0.7861 | 0.3358 | 0.6187 | 0.0141 | 0.0181 | 0.0229 | 0.0183 | 1.45 |
| Sn a | 0.1914 | 0.9982 | 0.8129 | 0.0151 | 0.0182 | 0.0225 | 0.0186 | 1.47 |
| Sn a | 0.2347 | 0.7058 | 0.3686 | 0.0148 | 0.0187 | 0.0249 | 0.0195 | 1.54 |

| T (K) | Mean U of B | Mean U of O | Mean U of F | Mean U of Sn |
| --- | --- | --- | --- | --- |
| 0 | 0.0035 | 0.0035 | 0.0051 | 0.0020 |
| 100 | 0.0076 | 0.0073 | 0.0106 | 0.0066 |
| 200 | 0.0131 | 0.0127 | 0.0189 | 0.0127 |
| 300 | 0.0188 | 0.0182 | 0.0275 | 0.0189 |
| 400 | 0.0246 | 0.0239 | 0.0363 | 0.0251 |
| 600 | 0.0363 | 0.0354 | 0.0541 | 0.0375 |
| 900 | 0.0539 | 0.0528 | 0.0808 | 0.0563 |

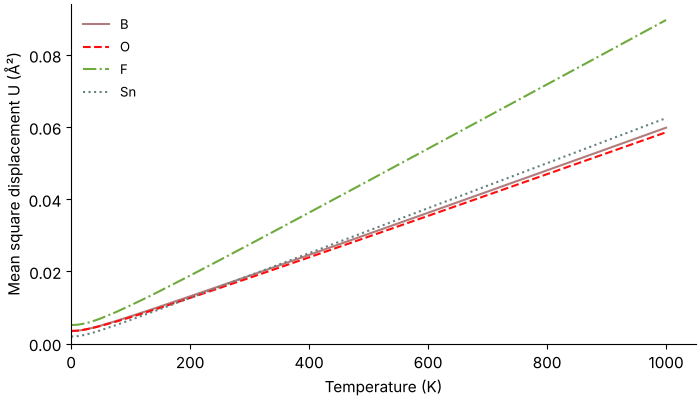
The harmonic mean square displacement along one direction in F1, averaged over directions and over each element's atoms. What remains at 0 K is zero-point motion.

#### The strongest X-ray line, worked through

For 1 −1 1, d = 5.0887 Å, so 2θ = 17.41° and sin θ/λ = 0.0983 per Å. Each element's sum is over its atoms in the calculated cell of 26, and holds their phases and thermal factors.

| Element | f (electrons) | Sum, real part | Imaginary part |
| --- | --- | --- | --- |
| B | 4.09 | −3.874 | 0.387 |
| O | 7.27 | −1.777 | 0.168 |
| F | 8.33 | −1.650 | 0.328 |
| Sn | 46.46 | 3.625 | −0.364 |

Adding f times each sum gives |F| = 126.4 electrons. The line's strength is |F|² times the number of equivalent reflections, 2, times the Lorentz and polarisation factor (1 + cos²2θ)/(sin²θ·cos θ) = 84.3. Neutrons have the same form without the factor 1 + cos²2θ.

#### Lines

From 2θ = 3.1° to 70°, 263 distinct reflections reach 1% of the strongest for X-rays or for neutrons. These are the 150 strongest. Reflections that overlap are listed apart.

| h k l | d (Å) | 2θ (°) | Equivalents | X-ray F (electrons) | X-ray strength (strongest = 100) | Neutron F (fm) | Neutron strength (strongest = 100) |
| --- | --- | --- | --- | --- | --- | --- | --- |
| 0 0 1 | 8.2647 | 10.70 | 2 | 16.8 | 4.8 | 7.0 | 12.1 |
| 1 0 0 | 6.0718 | 14.58 | 2 | 4.0 | 0.1 | 27.3 | 100.0 |
| 0 1 0 | 6.0272 | 14.69 | 2 | 37.1 | 12.2 | 8.4 | 9.4 |
| 0 1 −1 | 5.9720 | 14.82 | 2 | 26.2 | 6.0 | 21.8 | 61.7 |
| 1 −1 0 | 5.6454 | 15.68 | 2 | 84.2 | 54.9 | 27.1 | 85.5 |
| 1 −1 1 | 5.0887 | 17.41 | 2 | 126.4 | 100.0 | 17.8 | 30.0 |
| 1 0 1 | 4.5410 | 19.53 | 2 | 32.3 | 5.2 | 11.6 | 10.2 |
| −1 1 1 | 4.3268 | 20.51 | 2 | 9.3 | 0.4 | 8.7 | 5.2 |
| 0 1 1 | 4.2146 | 21.06 | 2 | 66.7 | 18.8 | 36.5 | 87.1 |
| 0 1 −2 | 4.1584 | 21.35 | 2 | 20.4 | 1.7 | 10.2 | 6.7 |
| 0 0 2 | 4.1323 | 21.49 | 2 | 70.2 | 19.9 | 21.8 | 29.9 |
| 1 1 −1 | 3.7343 | 23.81 | 2 | 129.8 | 55.1 | 9.4 | 4.5 |
| 1 0 −2 | 3.7209 | 23.90 | 2 | 155.9 | 79.0 | 19.0 | 18.4 |
| 1 −1 2 | 3.6481 | 24.38 | 2 | 15.1 | 0.7 | 31.1 | 47.6 |
| 1 1 0 | 3.5822 | 24.84 | 2 | 89.9 | 24.2 | 16.5 | 12.9 |
| 1 −2 1 | 3.4545 | 25.77 | 2 | 105.8 | 31.0 | 23.9 | 25.3 |
| 2 −1 0 | 3.3431 | 26.64 | 2 | 72.9 | 13.7 | 12.7 | 6.7 |
| 1 −2 0 | 3.3207 | 26.83 | 2 | 89.3 | 20.3 | 29.2 | 34.8 |
| 1 1 −2 | 3.2483 | 27.44 | 2 | 21.8 | 1.2 | 34.0 | 45.3 |
| 0 2 −1 | 3.2192 | 27.69 | 2 | 88.4 | 18.6 | 8.8 | 3.0 |
| 1 0 2 | 3.1759 | 28.07 | 2 | 143.8 | 47.7 | 41.0 | 63.1 |
| 2 −1 1 | 3.1092 | 28.69 | 2 | 75.0 | 12.4 | 26.6 | 25.6 |
| −1 1 2 | 3.0899 | 28.87 | 2 | 68.1 | 10.1 | 15.7 | 8.8 |
| −2 1 1 | 3.0892 | 28.88 | 2 | 104.8 | 23.9 | 4.3 | 0.7 |
| 2 0 0 | 3.0359 | 29.40 | 2 | 139.0 | 40.5 | 16.4 | 9.3 |
| 2 0 −1 | 3.0195 | 29.56 | 2 | 40.0 | 3.3 | 29.1 | 28.9 |
| 0 2 0 | 3.0136 | 29.62 | 2 | 24.5 | 1.2 | 18.9 | 12.2 |
| 0 2 −2 | 2.9860 | 29.90 | 2 | 114.1 | 26.3 | 15.3 | 7.8 |
| 1 1 1 | 2.9692 | 30.07 | 2 | 73.4 | 10.7 | 27.5 | 24.9 |
| 0 1 2 | 2.9572 | 30.20 | 2 | 128.2 | 32.5 | 30.4 | 30.2 |
| 0 1 −3 | 2.9248 | 30.54 | 2 | 125.9 | 30.6 | 4.1 | 0.5 |
| 2 −2 1 | 2.8245 | 31.65 | 2 | 60.9 | 6.6 | 5.6 | 0.9 |
| 2 −2 0 | 2.8227 | 31.67 | 2 | 44.5 | 3.5 | 42.6 | 54.3 |
| −1 2 1 | 2.8077 | 31.85 | 2 | 120.6 | 25.6 | 5.8 | 1.0 |
| 1 0 −3 | 2.6851 | 33.34 | 2 | 38.9 | 2.4 | 17.1 | 7.9 |
| 1 −1 3 | 2.6637 | 33.62 | 2 | 44.8 | 3.2 | 20.8 | 11.6 |
| 1 1 −3 | 2.6072 | 34.37 | 2 | 30.2 | 1.4 | 17.5 | 7.8 |
| −2 1 2 | 2.5874 | 34.64 | 2 | 108.2 | 17.2 | 40.7 | 42.0 |
| 2 −2 2 | 2.5444 | 35.25 | 2 | 128.6 | 23.4 | 44.8 | 49.2 |
| 0 2 −3 | 2.5230 | 35.55 | 2 | 95.3 | 12.6 | 39.7 | 38.1 |
| 2 1 −1 | 2.4280 | 36.99 | 2 | 15.4 | 0.3 | 28.7 | 18.5 |
| 1 2 −2 | 2.4086 | 37.30 | 2 | 83.0 | 8.6 | 53.2 | 62.6 |
| 1 1 2 | 2.3688 | 37.95 | 2 | 42.0 | 2.1 | 28.7 | 17.7 |
| 1 0 3 | 2.3631 | 38.05 | 2 | 36.8 | 1.6 | 30.3 | 19.6 |
| −1 1 3 | 2.3228 | 38.73 | 2 | 115.8 | 15.4 | 50.5 | 52.7 |
| 2 1 −2 | 2.3189 | 38.80 | 2 | 53.5 | 3.3 | 30.4 | 19.0 |
| 1 −3 2 | 2.2804 | 39.48 | 2 | 61.4 | 4.2 | 17.0 | 5.8 |
| −1 2 2 | 2.2804 | 39.49 | 2 | 22.9 | 0.6 | 28.6 | 16.4 |
| 2 0 2 | 2.2705 | 39.66 | 2 | 136.9 | 20.4 | 47.0 | 43.7 |
| 2 0 −3 | 2.2367 | 40.29 | 2 | 66.5 | 4.7 | 36.4 | 25.6 |
| 1 −3 0 | 2.2084 | 40.83 | 2 | 86.9 | 7.7 | 31.2 | 18.3 |
| −3 1 1 | 2.1801 | 41.38 | 2 | 85.6 | 7.3 | 55.5 | 56.6 |
| 1 2 −3 | 2.1791 | 41.40 | 2 | 105.4 | 11.0 | 47.5 | 41.3 |
| −2 2 2 | 2.1634 | 41.72 | 2 | 55.2 | 3.0 | 31.8 | 18.3 |
| 2 −3 0 | 2.1487 | 42.02 | 2 | 108.9 | 11.4 | 21.2 | 8.0 |
| 2 −3 2 | 2.1452 | 42.09 | 2 | 174.8 | 29.2 | 72.7 | 94.2 |
| 2 −1 3 | 2.1358 | 42.28 | 2 | 86.7 | 7.1 | 13.8 | 3.4 |
| 0 3 −1 | 2.1320 | 42.36 | 2 | 24.6 | 0.6 | 17.7 | 5.5 |
| 3 −2 1 | 2.1265 | 42.48 | 2 | 118.7 | 13.2 | 41.8 | 30.7 |
| 0 3 −2 | 2.1246 | 42.52 | 2 | 57.0 | 3.0 | 18.0 | 5.7 |
| 3 −1 1 | 2.1199 | 42.61 | 2 | 90.6 | 7.6 | 4.7 | 0.4 |
| −2 1 3 | 2.1164 | 42.69 | 2 | 10.0 | 0.1 | 24.4 | 10.3 |
| 2 1 1 | 2.1091 | 42.84 | 2 | 90.7 | 7.6 | 36.8 | 23.4 |
| 0 2 2 | 2.1073 | 42.88 | 2 | 43.8 | 1.8 | 30.6 | 16.2 |
| 1 1 −4 | 2.0909 | 43.23 | 2 | 40.9 | 1.5 | 21.6 | 7.9 |
| 2 1 −3 | 2.0780 | 43.52 | 2 | 148.0 | 19.4 | 31.0 | 16.2 |
| 1 2 1 | 2.0698 | 43.70 | 2 | 132.5 | 15.4 | 24.6 | 10.1 |
| 0 0 4 | 2.0662 | 43.78 | 2 | 81.3 | 5.8 | 11.7 | 2.3 |
| 1 −1 4 | 2.0584 | 43.95 | 2 | 51.1 | 2.3 | 49.2 | 39.9 |
| −3 2 1 | 2.0529 | 44.08 | 2 | 82.2 | 5.8 | 8.8 | 1.3 |
| 1 −2 4 | 2.0463 | 44.23 | 2 | 135.7 | 15.7 | 41.0 | 27.4 |
| 0 3 0 | 2.0091 | 45.09 | 2 | 173.2 | 24.5 | 69.6 | 76.5 |
| −3 1 2 | 2.0070 | 45.14 | 2 | 47.8 | 1.9 | 21.7 | 7.4 |
| 0 3 −3 | 1.9907 | 45.53 | 2 | 37.7 | 1.1 | 19.0 | 5.6 |
| 3 0 −2 | 1.9525 | 46.47 | 2 | 135.6 | 14.1 | 39.1 | 22.9 |
| 3 −3 1 | 1.9075 | 47.63 | 2 | 23.4 | 0.4 | 22.6 | 7.4 |
| 1 2 −4 | 1.8963 | 47.93 | 2 | 120.0 | 10.3 | 33.7 | 16.2 |
| 2 2 −1 | 1.8744 | 48.53 | 2 | 116.2 | 9.4 | 23.2 | 7.5 |
| 2 2 −2 | 1.8671 | 48.73 | 2 | 97.4 | 6.5 | 44.5 | 27.3 |
| 1 0 4 | 1.8625 | 48.86 | 2 | 99.2 | 6.7 | 38.3 | 20.2 |
| 2 0 −4 | 1.8605 | 48.92 | 2 | 65.9 | 3.0 | 21.5 | 6.3 |
| −3 2 2 | 1.8593 | 48.95 | 2 | 31.9 | 0.7 | 25.0 | 8.6 |
| −1 1 4 | 1.8405 | 49.48 | 2 | 118.8 | 9.4 | 29.7 | 11.9 |
| 2 1 2 | 1.8370 | 49.58 | 2 | 93.8 | 5.8 | 10.6 | 1.5 |
| 1 −3 4 | 1.8360 | 49.61 | 2 | 95.4 | 6.0 | 11.1 | 1.7 |
| 2 −2 4 | 1.8241 | 49.96 | 2 | 88.4 | 5.1 | 23.7 | 7.5 |
| −2 2 3 | 1.8207 | 50.06 | 2 | 129.3 | 10.8 | 18.7 | 4.6 |
| 1 3 −2 | 1.8106 | 50.36 | 2 | 97.1 | 6.0 | 15.7 | 3.2 |
| 2 2 0 | 1.7911 | 50.94 | 2 | 68.4 | 2.9 | 37.0 | 17.6 |
| 1 2 2 | 1.7894 | 51.00 | 2 | 17.3 | 0.2 | 24.4 | 7.6 |
| −3 1 3 | 1.7806 | 51.27 | 2 | 95.8 | 5.6 | 30.1 | 11.5 |
| 2 2 −3 | 1.7724 | 51.52 | 2 | 64.9 | 2.5 | 27.0 | 9.2 |
| 2 −1 4 | 1.7649 | 51.76 | 2 | 47.1 | 1.3 | 33.3 | 13.9 |
| 0 1 −5 | 1.7598 | 51.92 | 2 | 77.4 | 3.6 | 21.8 | 5.9 |
| 0 2 3 | 1.7497 | 52.24 | 2 | 105.2 | 6.5 | 9.1 | 1.0 |
| 1 3 −3 | 1.7431 | 52.45 | 2 | 33.5 | 0.7 | 28.3 | 9.8 |
| −1 3 2 | 1.7279 | 52.95 | 2 | 121.3 | 8.4 | 34.0 | 13.9 |
| 1 −4 1 | 1.7167 | 53.32 | 2 | 95.1 | 5.1 | 14.0 | 2.3 |
| 1 1 −5 | 1.7159 | 53.35 | 2 | 107.3 | 6.4 | 15.9 | 3.0 |
| 3 0 2 | 1.7073 | 53.64 | 2 | 75.0 | 3.1 | 25.3 | 7.6 |
| 1 3 0 | 1.7032 | 53.78 | 2 | 26.4 | 0.4 | 20.7 | 5.0 |
| 1 −2 5 | 1.6926 | 54.14 | 2 | 43.6 | 1.0 | 31.1 | 11.3 |
| 1 0 −5 | 1.6679 | 55.01 | 2 | 29.2 | 0.4 | 24.0 | 6.5 |
| 1 −1 5 | 1.6658 | 55.09 | 2 | 78.6 | 3.2 | 21.1 | 5.1 |
| 2 −4 0 | 1.6604 | 55.28 | 2 | 78.2 | 3.1 | 23.1 | 6.0 |
| 2 −4 3 | 1.6545 | 55.50 | 2 | 91.6 | 4.3 | 45.2 | 22.8 |
| 0 0 5 | 1.6529 | 55.55 | 2 | 110.7 | 6.2 | 31.3 | 10.9 |
| −3 2 3 | 1.6428 | 55.93 | 2 | 79.6 | 3.2 | 39.9 | 17.6 |
| 4 −2 1 | 1.6413 | 55.98 | 2 | 34.4 | 0.6 | 24.6 | 6.7 |
| −4 2 1 | 1.6354 | 56.20 | 2 | 123.3 | 7.5 | 61.8 | 41.8 |
| 1 2 −5 | 1.6333 | 56.28 | 2 | 45.8 | 1.0 | 22.3 | 5.5 |
| −3 3 2 | 1.6109 | 57.13 | 2 | 107.6 | 5.5 | 40.1 | 17.2 |
| 1 1 4 | 1.5899 | 57.96 | 2 | 125.8 | 7.3 | 49.5 | 25.6 |
| 0 3 −5 | 1.5776 | 58.46 | 2 | 86.4 | 3.4 | 22.4 | 5.2 |
| 2 0 −5 | 1.5671 | 58.89 | 2 | 96.7 | 4.2 | 42.0 | 18.0 |
| −1 2 4 | 1.5598 | 59.19 | 2 | 38.2 | 0.6 | 27.6 | 7.7 |
| 4 −2 2 | 1.5546 | 59.41 | 2 | 80.0 | 2.8 | 32.3 | 10.5 |
| 3 −2 4 | 1.5494 | 59.62 | 2 | 83.7 | 3.0 | 46.6 | 21.7 |
| 2 −2 5 | 1.5476 | 59.70 | 2 | 21.5 | 0.2 | 24.0 | 5.7 |
| 1 2 3 | 1.5421 | 59.94 | 2 | 44.2 | 0.8 | 27.3 | 7.4 |
| 3 0 3 | 1.5137 | 61.18 | 2 | 81.5 | 2.7 | 35.9 | 12.4 |
| −1 4 1 | 1.5095 | 61.37 | 2 | 39.4 | 0.6 | 30.7 | 9.0 |
| 2 2 2 | 1.4846 | 62.51 | 2 | 49.0 | 0.9 | 24.3 | 5.5 |
| 2 3 −1 | 1.4830 | 62.59 | 2 | 54.6 | 1.2 | 41.8 | 16.3 |
| 1 3 −5 | 1.4663 | 63.38 | 2 | 37.8 | 0.5 | 25.2 | 5.8 |
| 3 1 2 | 1.4607 | 63.65 | 2 | 47.7 | 0.9 | 25.2 | 5.8 |
| 3 2 −3 | 1.4429 | 64.53 | 2 | 74.4 | 2.0 | 26.1 | 6.1 |
| −3 3 3 | 1.4423 | 64.57 | 2 | 8.7 | 0.0 | 27.0 | 6.5 |
| 4 0 −3 | 1.4359 | 64.89 | 2 | 49.6 | 0.9 | 23.9 | 5.1 |
| 4 −2 3 | 1.4350 | 64.93 | 2 | 59.1 | 1.3 | 34.8 | 10.7 |
| 4 −3 3 | 1.4318 | 65.09 | 2 | 62.1 | 1.4 | 38.9 | 13.3 |
| 1 4 −2 | 1.4246 | 65.47 | 2 | 21.3 | 0.2 | 27.8 | 6.8 |
| 2 3 0 | 1.4200 | 65.70 | 2 | 95.4 | 3.2 | 28.5 | 7.1 |
| 4 −4 2 | 1.4123 | 66.11 | 2 | 32.8 | 0.4 | 39.3 | 13.3 |
| 2 3 −4 | 1.4047 | 66.51 | 2 | 58.8 | 1.2 | 30.3 | 7.8 |
| −2 4 2 | 1.4038 | 66.56 | 2 | 68.5 | 1.6 | 40.2 | 13.7 |
| 1 4 −1 | 1.3974 | 66.90 | 2 | 68.1 | 1.6 | 31.0 | 8.1 |
| 2 −4 5 | 1.3956 | 67.00 | 2 | 109.0 | 4.0 | 43.3 | 15.8 |
| 1 −1 6 | 1.3948 | 67.05 | 2 | 69.9 | 1.6 | 42.7 | 15.3 |
| 0 3 −6 | 1.3861 | 67.52 | 2 | 22.3 | 0.2 | 48.8 | 19.9 |
| 0 4 −5 | 1.3816 | 67.77 | 2 | 87.5 | 2.5 | 32.0 | 8.5 |
| 2 −5 3 | 1.3813 | 67.79 | 2 | 34.5 | 0.4 | 27.3 | 6.2 |
| 0 0 6 | 1.3774 | 68.00 | 2 | 22.8 | 0.2 | 29.0 | 6.9 |
| 3 2 −4 | 1.3680 | 68.54 | 2 | 82.5 | 2.2 | 29.5 | 7.1 |
| 3 −3 5 | 1.3641 | 68.76 | 2 | 39.7 | 0.5 | 26.4 | 5.7 |
| 3 −5 2 | 1.3598 | 69.01 | 2 | 75.1 | 1.8 | 32.7 | 8.7 |
| 2 0 5 | 1.3586 | 69.08 | 2 | 45.1 | 0.6 | 29.5 | 7.1 |
| −4 4 1 | 1.3530 | 69.41 | 2 | 35.5 | 0.4 | 34.5 | 9.6 |
| 3 −5 1 | 1.3516 | 69.49 | 2 | 83.3 | 2.2 | 31.5 | 8.0 |
| 1 1 5 | 1.3506 | 69.55 | 2 | 28.5 | 0.3 | 25.5 | 5.2 |

### Limits

As a test, six supercells were drawn from the harmonic phonons' own distribution of displacements, with zero-point motion. This is the rms force that the harmonic constants miss in them, as a share of the whole, at the first of 100, 300 and 600 K where it passes 40%. The test's supercell is smaller than the phonons', and has harmonic constants of its own. A large share need not shift an element's mean frequency much.

| T (K) | All atoms of F1 | B | O | F | Sn |
| --- | --- | --- | --- | --- | --- |
| 600 | 41% | 31% | 37% | 47% | 46% |

Texture, absorption, anomalous scattering and diffuse scattering are left out. Each ordering is periodic, so lines that come only from its order would be weaker, broader or absent in a disordered sample. Neutrons are strongly absorbed by natural B, and that absorption is left out. With the force constants interpolated between the supercell's own wave vectors, F1 has imaginary modes down to 0.33i THz, which are left out of any sum that meets them. At q = (0, 1/8, 0) in the conventional cell's reciprocal axes, interpolation gives 0.33i THz, and a supercell that holds that wave vector gives 0.35 THz. So that mode is an artefact of the interpolation. False softness tends to overstate the atoms' thermal motion, and makes other values that hang on the lowest modes less sure. In F1 41% of the rms force at 600 K isn't harmonic, so its values at that temperature and above are rough. No separate long-range electric term is added to the phonons, so the splitting of longitudinal from transverse optical modes is missing at Γ and rough near it.

## Local structure and the atoms' vibrations of polymorph F1

The phonons here are calculated in the learned interatomic potential that was used for the structure search.

Total scattering and X-ray absorption fine structure see distances between atoms, blurred by vibration. Neighbours tend to move together, so the blur is less than their separate motions would give. For two atoms joined by the unit vector d, the mean square relative displacement is σ² = d·U₁·d + d·U₂·d − 2⟨(d·u₁)(d·u₂)⟩, where U is an atom's own mean square displacement and the last term is summed over all the phonons with their phases.

Polymorph F1's values are those of ordering S3 (P1, 26 atoms) alone. It stands for 100% of the weight at 300 K, which is its own and that of any other orderings that weren't calculated and are assigned to it. It is periodic, so disorder among the sites isn't included.

### Polymorph F1

The phonons are the learned potential's, from a supercell of 2782 atoms and a mesh of 10×10×8 wave vectors. Distances are those of its static structure, with no thermal expansion.

#### Near contacts

Each row is a set of contacts that symmetry makes equal, in the first shell of its two elements. Two elements are listed if their shortest distance is within 1.25 times the larger of their nearest-neighbour distances. A shell ends at the widest gap in their distances that begins within 1.35 times the shortest. σ² is in Å². The last column is the share of the two atoms' separate motion at 300 K that their moving together removes.

| Pair | Length (Å) | In the primitive cell | σ² at 20 K | σ² at 100 K | σ² at 200 K | σ² at 300 K | σ² at 450 K | σ² at 600 K | Correlation |
| --- | --- | --- | --- | --- | --- | --- | --- | --- | --- |
| B–O | 1.443 | 1 | 0.0026 | 0.0026 | 0.0026 | 0.0027 | 0.0029 | 0.0033 | 92% |
| B–O | 1.454 | 1 | 0.0026 | 0.0026 | 0.0027 | 0.0028 | 0.0030 | 0.0034 | 91% |
| B–O | 1.461 | 1 | 0.0027 | 0.0027 | 0.0028 | 0.0029 | 0.0032 | 0.0036 | 92% |
| B–O | 1.475 | 1 | 0.0028 | 0.0028 | 0.0029 | 0.0030 | 0.0033 | 0.0038 | 91% |
| B–F | 1.378 | 1 | 0.0023 | 0.0023 | 0.0023 | 0.0024 | 0.0025 | 0.0028 | 94% |
| B–F | 1.384 | 1 | 0.0023 | 0.0023 | 0.0024 | 0.0024 | 0.0026 | 0.0029 | 92% |
| B–F | 1.385 | 1 | 0.0023 | 0.0023 | 0.0024 | 0.0024 | 0.0026 | 0.0029 | 93% |
| B–F | 1.392 | 1 | 0.0024 | 0.0024 | 0.0025 | 0.0026 | 0.0028 | 0.0031 | 92% |
| B–F | 1.394 | 1 | 0.0024 | 0.0024 | 0.0025 | 0.0025 | 0.0028 | 0.0031 | 92% |
| B–F | 1.402 | 1 | 0.0025 | 0.0025 | 0.0026 | 0.0027 | 0.0030 | 0.0033 | 93% |
| B–F | 1.403 | 1 | 0.0025 | 0.0025 | 0.0026 | 0.0027 | 0.0030 | 0.0035 | 93% |
| B–F | 1.406 | 1 | 0.0025 | 0.0025 | 0.0026 | 0.0027 | 0.0029 | 0.0033 | 94% |
| B–F | 1.408 | 1 | 0.0025 | 0.0026 | 0.0026 | 0.0027 | 0.0030 | 0.0034 | 94% |
| B–F | 1.410 | 1 | 0.0025 | 0.0025 | 0.0026 | 0.0027 | 0.0029 | 0.0033 | 94% |
| B–F | 1.424 | 1 | 0.0027 | 0.0028 | 0.0028 | 0.0030 | 0.0033 | 0.0038 | 91% |
| B–F | 1.433 | 1 | 0.0028 | 0.0028 | 0.0029 | 0.0031 | 0.0035 | 0.0040 | 91% |
| Sn–O | 2.222 | 1 | 0.0030 | 0.0033 | 0.0044 | 0.0057 | 0.0078 | 0.0101 | 83% |
| Sn–O | 2.229 | 1 | 0.0030 | 0.0034 | 0.0045 | 0.0059 | 0.0082 | 0.0106 | 83% |
| Sn–F | 2.121 | 1 | 0.0030 | 0.0031 | 0.0038 | 0.0048 | 0.0066 | 0.0085 | 86% |
| Sn–F | 2.137 | 1 | 0.0030 | 0.0033 | 0.0041 | 0.0053 | 0.0073 | 0.0095 | 86% |
| Sn–F | 2.144 | 1 | 0.0032 | 0.0035 | 0.0045 | 0.0058 | 0.0081 | 0.0105 | 81% |
| Sn–F | 2.147 | 1 | 0.0031 | 0.0033 | 0.0042 | 0.0055 | 0.0076 | 0.0098 | 84% |
| Sn–F | 2.149 | 1 | 0.0033 | 0.0035 | 0.0045 | 0.0059 | 0.0082 | 0.0106 | 84% |
| Sn–F | 2.182 | 1 | 0.0036 | 0.0039 | 0.0052 | 0.0069 | 0.0097 | 0.0127 | 82% |
| Sn–F | 2.204 | 1 | 0.0038 | 0.0042 | 0.0057 | 0.0076 | 0.0107 | 0.0139 | 80% |
| Sn–F | 2.220 | 1 | 0.0039 | 0.0046 | 0.0065 | 0.0089 | 0.0126 | 0.0165 | 75% |
| Sn–F | 2.280 | 1 | 0.0036 | 0.0044 | 0.0063 | 0.0087 | 0.0124 | 0.0162 | 76% |
| Sn–F | 2.301 | 1 | 0.0037 | 0.0046 | 0.0069 | 0.0094 | 0.0136 | 0.0178 | 75% |

Where a shell is narrow, a measurement sees its thermal σ² and the static variance of its lengths added together. By kind, and split at any gap of over 0.2 Å, these are:

| Pair | Contacts in the primitive cell | Mean length (Å) | Static variance (Å²) | Thermal σ² at 20 K (Å²) | At 300 K | Range of lengths (Å) | Range of σ² at 300 K |
| --- | --- | --- | --- | --- | --- | --- | --- |
| B–O | 4 | 1.458 | 0.0001 | 0.0027 | 0.0028 | 1.443 to 1.475 | 0.0027 to 0.0030 |
| B–F | 12 | 1.402 | 0.0002 | 0.0025 | 0.0027 | 1.378 to 1.433 | 0.0024 to 0.0031 |
| Sn–O | 2 | 2.226 | 0.0000 | 0.0030 | 0.0058 | 2.222 to 2.229 | 0.0057 to 0.0059 |
| Sn–F | 10 | 2.189 | 0.0035 | 0.0034 | 0.0069 | 2.121 to 2.301 | 0.0048 to 0.0094 |

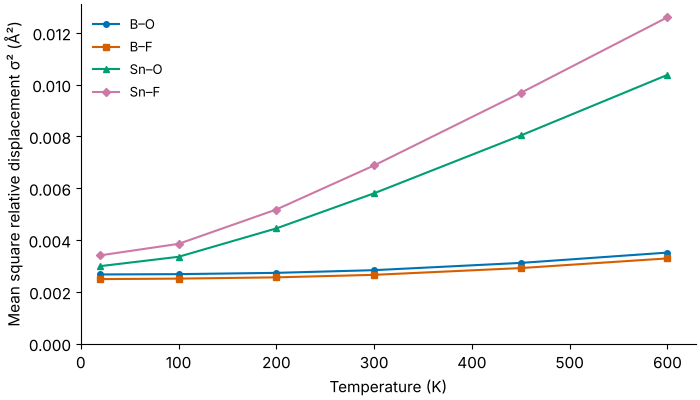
The mean σ² of each kind of near contact in F1. A stiff bond has a small value that rises slowly.

#### Pair distribution

Every pair within 13.5 Å adds a Gaussian of variance σ² at its distance. With ρᵢⱼ(r) the pairs of two elements per Å and per atom, each counted from both of its atoms, ρ the atoms per Å³ and w an element's weight, G(r) = Σ wᵢ·wⱼ·ρᵢⱼ(r)/(⟨w⟩²·r) − 4πr·ρ. Here ρ = 1/13.689. For X-rays w is taken as the atomic number, and for neutrons it is the natural element's scattering length in pymatgen's table. At 300 K, in 1/Å²:

| r (Å) | X-rays | neutrons |
| --- | --- | --- |
| 1.20 | −1.10 | −1.10 |
| 1.30 | −1.01 | −0.37 |
| 1.40 | −0.08 | 4.11 |
| 1.50 | −0.99 | 0.47 |
| 1.60 | −1.46 | −1.41 |
| 1.70 | −1.56 | −1.56 |
| 1.80 | −1.65 | −1.65 |
| 1.90 | −1.73 | −1.74 |
| 2.00 | −1.36 | −1.59 |
| 2.10 | 0.72 | −0.51 |
| 2.20 | 1.99 | 1.25 |
| 2.30 | 1.30 | 3.21 |
| 2.40 | −0.60 | 0.43 |
| 2.50 | −1.10 | −0.95 |
| 2.60 | −0.70 | −0.52 |
| 2.70 | −0.46 | −0.01 |
| 2.80 | −0.40 | 0.47 |
| 2.90 | −0.28 | 0.71 |
| 3.00 | −0.16 | 0.73 |
| 3.10 | −0.42 | 0.47 |
| 3.20 | −0.71 | 0.21 |
| 3.30 | −0.95 | −0.13 |
| 3.40 | −1.18 | −0.55 |
| 3.50 | −1.01 | −0.62 |
| 3.60 | −0.80 | −0.51 |
| 3.70 | −0.45 | −0.72 |
| 3.80 | 0.86 | −0.85 |
| 3.90 | 1.98 | −0.57 |
| 4.00 | 1.96 | −0.28 |
| 4.10 | 0.74 | −0.14 |
| 4.20 | 0.12 | −0.02 |
| 4.30 | 0.61 | 0.10 |
| 4.40 | 1.12 | 0.35 |
| 4.50 | 1.12 | 0.61 |
| 4.60 | 0.67 | 0.62 |
| 4.70 | 0.32 | 0.33 |
| 4.80 | 0.19 | −0.02 |
| 4.90 | 0.08 | −0.24 |
| 5.00 | −0.09 | −0.29 |
| 5.10 | −0.31 | −0.17 |
| 5.20 | −0.55 | 0.03 |
| 5.30 | −0.73 | 0.20 |
| 5.40 | −0.81 | 0.29 |
| 5.50 | −0.84 | 0.27 |
| 5.60 | −0.98 | 0.12 |
| 5.70 | −1.22 | −0.17 |
| 5.80 | −1.31 | −0.49 |
| 5.90 | −1.07 | −0.70 |
| 6.00 | −0.63 | −0.78 |
| 6.10 | −0.29 | −0.75 |
| 6.20 | −0.21 | −0.67 |
| 6.30 | −0.27 | −0.51 |
| 6.40 | −0.28 | −0.21 |
| 6.50 | −0.04 | 0.19 |
| 6.60 | 0.54 | 0.62 |
| 6.70 | 1.36 | 0.93 |
| 6.80 | 2.12 | 1.04 |
| 6.90 | 2.46 | 0.97 |
| 7.00 | 2.27 | 0.76 |
| 7.10 | 1.60 | 0.43 |
| 7.20 | 0.71 | 0.08 |
| 7.30 | 0.07 | −0.12 |
| 7.40 | −0.09 | −0.04 |
| 7.50 | 0.09 | 0.23 |
| 7.60 | 0.18 | 0.46 |
| 7.70 | −0.10 | 0.46 |
| 7.80 | −0.63 | 0.25 |
| 7.90 | −1.12 | −0.05 |
| 8.00 | −1.38 | −0.34 |

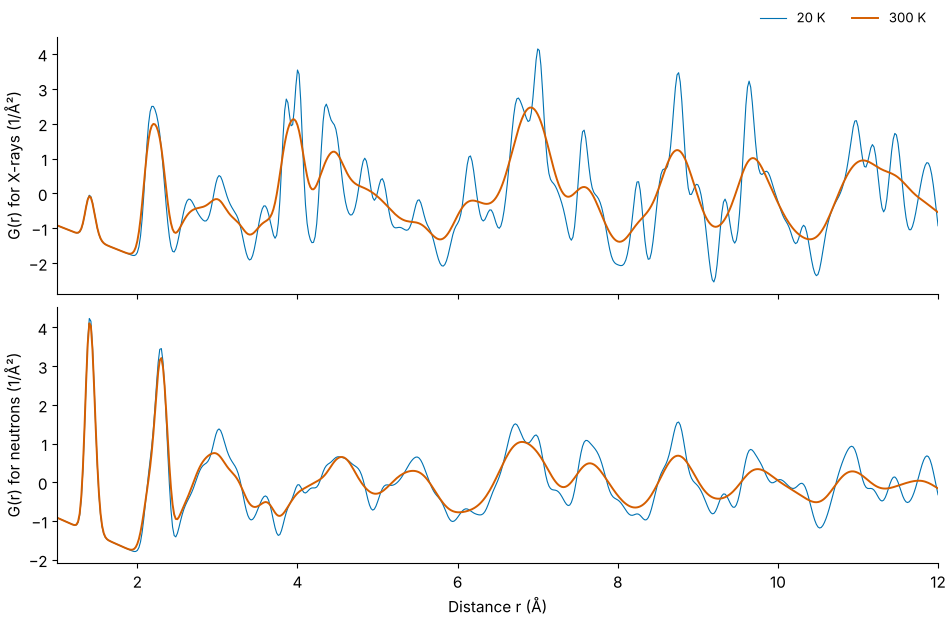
The reduced pair distribution function of F1 at 20 and 300 K, weighted for X-rays and for neutrons. The peaks' widths come from harmonic vibration alone, with no instrument's blur.

#### Kinetic energies and isotopes

An atom's kinetic energy K is half of its share of every mode's energy, and its mean force constant is its mass times its mean square angular frequency. K exceeds the classical 3kT/2 by an amount that, when hot, goes as the force constant over the mass, so among one element's sites the stiffest draws the heavy isotopes most. Modes too soft to count elsewhere are given their classical energy here. For a nominal isotope one unit heavier than the element's mean mass m, whether or not it has one, ln β = (K/kT − 3/2)/(m + 1), to first order in the mass. For the first site below at 300 K that is (89.280/25.852 − 1.5)/(10.81 + 1) = 165.41×10⁻³. Between two phases at equilibrium the difference of their 1000 ln β is the vibrational part of the fractionation, per thousand. In the heaviest elements the nucleus's size matters more.

| Element | Atoms | Nearest neighbour (Å) | K at 20 K (meV) | K at 300 K | K at 600 K | Force constant (N/m) | 1000 ln β at 300 K | At 600 K |
| --- | --- | --- | --- | --- | --- | --- | --- | --- |
| B | 1 | 1.385 | 84.183 | 89.280 | 108.812 | 591 | 165.41 | 51.19 |
| B | 1 | 1.384 | 84.284 | 89.096 | 108.624 | 587 | 164.81 | 50.88 |
| B | 1 | 1.392 | 84.430 | 89.448 | 108.915 | 593 | 165.96 | 51.36 |
| B | 1 | 1.378 | 84.437 | 89.322 | 108.829 | 591 | 165.55 | 51.22 |
| O | 1 | 1.443 | 55.360 | 65.735 | 93.284 | 427 | 61.34 | 17.89 |
| O | 1 | 1.454 | 55.849 | 66.010 | 93.443 | 431 | 61.97 | 18.08 |
| F | 1 | 1.385 | 32.305 | 51.234 | 84.646 | 226 | 24.09 | 6.86 |
| F | 1 | 1.406 | 32.769 | 51.123 | 84.502 | 220 | 23.88 | 6.72 |
| F | 1 | 1.424 | 32.731 | 50.547 | 84.060 | 204 | 22.76 | 6.29 |
| F | 1 | 1.408 | 32.721 | 50.821 | 84.288 | 213 | 23.29 | 6.51 |
| F | 1 | 1.410 | 33.137 | 51.179 | 84.513 | 220 | 23.99 | 6.73 |
| F | 1 | 1.402 | 32.233 | 50.820 | 84.327 | 215 | 23.29 | 6.55 |
| F | 1 | 1.433 | 33.050 | 50.547 | 84.026 | 203 | 22.76 | 6.26 |
| F | 1 | 1.394 | 33.046 | 51.183 | 84.562 | 223 | 23.99 | 6.78 |
| F | 1 | 1.384 | 32.937 | 51.331 | 84.702 | 228 | 24.28 | 6.91 |
| F | 1 | 2.137 | 24.106 | 44.512 | 80.532 | 91 | 11.09 | 2.88 |
| F | 1 | 2.149 | 22.831 | 43.886 | 80.193 | 80 | 9.88 | 2.55 |
| F | 1 | 1.403 | 32.008 | 50.625 | 84.195 | 210 | 22.91 | 6.42 |
| F | 1 | 2.144 | 23.039 | 43.895 | 80.198 | 81 | 9.90 | 2.56 |
| F | 1 | 1.378 | 32.793 | 51.603 | 84.891 | 235 | 24.81 | 7.09 |
| F | 1 | 2.121 | 23.752 | 44.206 | 80.362 | 86 | 10.50 | 2.71 |
| F | 1 | 1.392 | 32.525 | 51.082 | 84.512 | 221 | 23.80 | 6.73 |
| Sn | 1 | 2.147 | 11.070 | 40.308 | 78.344 | 150 | 0.49 | 0.13 |
| Sn | 1 | 2.144 | 10.260 | 40.090 | 78.230 | 128 | 0.42 | 0.11 |
| Sn | 1 | 2.121 | 10.911 | 40.272 | 78.326 | 147 | 0.48 | 0.12 |
| Sn | 1 | 2.137 | 10.264 | 40.088 | 78.229 | 128 | 0.42 | 0.11 |

### Limits

As a test, six supercells were drawn from the harmonic phonons' own distribution of displacements, with zero-point motion. This is the rms force that the harmonic constants miss in them, as a share of the whole, at the first of 100, 300 and 600 K where it passes 40%. The test's supercell is smaller than the phonons', and has harmonic constants of its own. A large share need not shift an element's mean frequency much.

| T (K) | All atoms of F1 | B | O | F | Sn |
| --- | --- | --- | --- | --- | --- |
| 600 | 41% | 31% | 37% | 47% | 46% |

The motion is harmonic, so the peaks are symmetric. These values have no error bar of their own. With the force constants interpolated between the supercell's own wave vectors, F1 has imaginary modes down to 0.33i THz, which are left out of any sum that meets them. At q = (0, 1/8, 0) in the conventional cell's reciprocal axes, interpolation gives 0.33i THz, and a supercell that holds that wave vector gives 0.35 THz. So that mode is an artefact of the interpolation. False softness tends to overstate the atoms' thermal motion, and makes other values that hang on the lowest modes less sure. In F1 41% of the rms force at 600 K isn't harmonic, so its values at that temperature and above are rough. No separate long-range electric term is added to the phonons, so the splitting of longitudinal from transverse optical modes is missing at Γ and rough near it. Neutrons are strongly absorbed by natural B, and that absorption is left out.
